# Simulated properties of CsAlSnAs2, polymorph F1 (part 2 of 2)

The nominal charges in CsAlSnAs2 are Cs +1, Al +3, Sn +2 and As -3. A structure search gave the polymorphs and their orderings their names. “The learned potential” is the interatomic potential of that search. PET-MAD and PET-OMat are open learned potentials, and are named wherever they're used. These logs supplement a report on the compound, whose other calculations supply the inputs that aren't derived here.

F1-1, one ordering of polymorph F1, as relaxed in r²SCAN+rVV10 with no U, in fractional coordinates:
C2/m; a 19.343, b 4.066, c 16.651, α 90.0, β 111.6, γ 90.0
Cs 2b 0.000 0.500 0.000
Cs 4i 0.935 0.000 0.727
Cs 2c 0.000 0.000 0.500
Al 4i 0.851 0.500 0.132
Al 4i 0.218 0.000 0.544
Sn 4i 0.297 0.500 0.920
Sn 4i 0.198 0.000 0.699
As 4i 0.672 0.000 0.166
As 4i 0.895 0.000 0.082
As 4i 0.844 0.500 0.538
As 4i 0.112 0.500 0.710
Cs has 6 to 8 As at 3.46–4.07 Å; Al has 3 As at 2.46–2.49 Å; Sn has 3 As at 2.66–2.68 Å.
By those neighbours, the Cs polyhedra share edges and faces with one another and form sheets; the Al polyhedra share corners and edges with one another and form chains; the Sn polyhedra share corners with one another and form chains. All the bonds between cations and anions together form a three-dimensional network.

A calculation below may use another cell or other axes, or relax the structure again.

## Surface energies, cleavage and equilibrium shape of CsAlSnAs₂, polymorph F1

### Set-up

The slabs are cut from F1-1, the ordering of polymorph F1 that stands for the most weight at 300 K, 84%. Miller indices refer to the conventional C2/m cell with a = 19.343, b = 4.066 and c = 16.651 Å, α = 90.0°, β = 111.6° and γ = 90.0°.

A face's energy γ is what it costs to make a unit of its area, found from a slab with two faces: γ = (E_slab − N e_crystal)/2A, where the slab has N atoms and A is the area of one side. It sets which faces a crystal shows, where it cleaves, and how much small particles or thin films pay for their surface.

The many faces and cuts are ranked first in PET-MAD, an open machine-learned potential trained on r²SCAN, with the D3 dispersion correction added. The faces tried are the lattice's densest planes and those whose planes of atoms lie furthest apart. Each is cut between every two planes of atoms, through a plane whose atoms can be shared between the two sides, and along the path that breaks the weakest bonds, which needn't be flat. Every slab has the crystal's own composition. The lowest cuts are relaxed with their middle held, first in their own symmetry and then after a random shake of 0.1 Å.

### The ranking in PET-MAD

| Face | Spacing of lattice planes (Å) | Widest empty space between planes of atoms (Å) | Faces of its kind, with their opposites |
| --- | --- | --- | --- |
| (001) | 15.48 | 2.40 | 2 |
| (2 0 −1) | 9.43 | 1.07 | 2 |
| (100) | 8.99 | 1.17 | 2 |
| (1 0 −1) | 7.36 | 1.37 | 2 |
| (201) | 6.77 | 1.20 | 2 |
| (2 0 −3) | 5.42 | 0.79 | 2 |
| (101) | 5.02 | 0.80 | 2 |
| (4 0 −1) | 4.82 | 0.73 | 2 |
| (4 0 −3) | 4.25 | 0.77 | 2 |
| (1 0 −2) | 4.15 | 0.37 | 2 |
| (010) | 2.03 | 2.03 | 2 |
| (3 0 −1) | 3.22 | 1.28 | 2 |

For the cuts that were relaxed the program returned the following, with energies in J/m². Each relaxation has at most 90 steps, and a shake is kept only if it gains over 0.02 J/m² and 4%. A result is rejected if an atom moves over 3 Å, atoms come too close, the slab swells by 2.4 Å or its surface energy falls below −0.03 J/m², which may also drop a real reconstruction. Broken bonds are counted for one surface cell, whose area is given. A bond's cutoff is put in the widest gap among that pair's distances in the crystal, between 1.15 and 1.4 times the shortest, which gives 3.13 Å for Al–As, 4.45 Å for Cs–As, 3.39 Å for Sn–As and 3.40 Å for Al–Sn.

| Face | Atoms | Area (Å²) | Like sides | Broken bonds | Largest move (Å) | As cut | Relaxed | Shaken |
| --- | --- | --- | --- | --- | --- | --- | --- | --- |
| (100) | 80 | 135.4 | yes | 26 Cs–As | 0.88 | 0.409 | 0.332 | 0.332 |
| (100) | 80 | 135.4 | no | 26 Cs–As | 0.76 | 0.530 | 0.452 | 0.452 |
| (100) | 40 | 67.7 | no | 13 Cs–As | 0.76 | 0.530 | 0.452 | 0.452 |
| (100) | 40 | 67.7 | no | 13 Cs–As | 0.80 | 0.542 | 0.479 | 0.479 |
| (001) | 20 | 39.3 | no | 1 Al–Sn, 4 Cs–As | 0.31 | 0.585 | 0.501 | 0.501 |
| (2 0 −1) | 80 | 129.1 | yes | 14 Cs–As, 4 Al–As | 0.51 | 0.651 | 0.534 | 0.534 |
| (4 0 −1) | 60 | 126.3 | no | 23 Cs–As, 1 Al–Sn | 0.76 | 0.639 | 0.575 | 0.575 |
| (2 0 −1) | 40 | 64.5 | no | 7 Cs–As, 2 Al–As | 0.51 | 0.711 | 0.601 | 0.601 |
| (2 0 −1) | 80 | 129.1 | yes | 14 Cs–As, 4 Al–As | 0.51 | 0.712 | 0.601 | 0.601 |
| (4 0 −1) | 120 | 252.6 | yes | 40 Cs–As, 4 Al–As | 0.72 | 0.690 | 0.603 | 0.603 |
| (101) | 120 | 242.4 | yes | 26 Cs–As, 4 Al–As, 4 Sn–As | 0.65 | 0.751 | 0.606 | 0.606 |
| (001) | 40 | 78.6 | yes | 6 Cs–As, 4 Sn–As | 1.37 | 0.933 | 0.617 | 0.615 |
| (3 0 −1) | 80 | 188.8 | no | 33 Cs–As, 2 Al–Sn | 0.72 | 0.668 | 0.624 | 0.624 |
| (2 0 −1) | 40 | 64.5 | no | 10 Cs–As, 1 Al–Sn | 0.76 | 0.699 | 0.636 | 0.636 |
| (201) | 80 | 179.9 | no | 21 Cs–As, 4 Sn–As, 2 Al–Sn | 1.00 | 0.758 | 0.641 | 0.641 |
| (4 0 −1) | 120 | 252.6 | yes | 40 Cs–As, 4 Al–As | 0.64 | 0.728 | 0.642 | 0.642 |
| (1 0 −1) | 40 | 82.7 | no | 11 Cs–As, 2 Al–Sn | 0.46 | 0.741 | 0.644 | 0.644 |
| (201) | 40 | 90.0 | no | 17 Cs–As, 1 Al–Sn | 1.11 | 0.739 | 0.644 | 0.644 |
| (201) | 40 | 90.0 | no | 10 Cs–As, 2 Sn–As, 1 Al–Sn | 1.11 | 0.770 | 0.652 | 0.652 |
| (010) | 100 | 299.4 | yes | 8 Al–As, 8 Sn–As, 24 Cs–As | 2.65 | 0.963 | 0.653 | 0.652 |
| (001) | 40 | 78.6 | yes | 6 Cs–As, 4 Sn–As | 1.21 | 0.990 | 0.802 | 0.660 |
| (2 0 −3) | 120 | 224.6 | no | 23 Cs–As, 4 Al–Sn, 3 Al–As, 5 Sn–As | 2.28 | 1.004 | 0.670 | 0.670 |
| (4 0 −3) | 160 | 286.2 | yes | 30 Cs–As, 4 Al–As, 8 Al–Sn | 0.98 | 0.878 | 0.671 | 0.671 |
| (201) | 80 | 179.9 | no | 21 Cs–As, 4 Sn–As, 2 Al–Sn | 1.11 | 0.806 | 0.678 | 0.678 |
| (4 0 −3) | 80 | 143.1 | no | 21 Cs–As, 3 Al–Sn | 0.70 | 0.746 | 0.682 | 0.682 |
| (101) | 60 | 121.2 | no | 3 Sn–As, 1 Al–Sn, 10 Cs–As, 1 Al–As | 0.68 | 0.811 | 0.682 | 0.682 |
| (2 0 −3) | 60 | 112.3 | no | 3 Al–Sn, 15 Cs–As | 0.45 | 0.761 | 0.686 | 0.686 |
| (4 0 −3) | 160 | 286.2 | yes | 6 Al–Sn, 6 Al–As, 30 Cs–As | 0.73 | 0.843 | 0.691 | 0.691 |
| (4 0 −3) | 160 | 286.2 | no | 6 Al–Sn, 6 Al–As, 30 Cs–As | 2.26 | 0.910 | 0.763 | 0.703 |
| (201) | 40 | 90.0 | no | 2 Sn–As, 1 Al–Sn, 11 Cs–As | 0.91 | 0.842 | 0.706 | 0.706 |
| (2 0 −3) | 120 | 224.6 | no | 23 Cs–As, 4 Al–Sn, 3 Al–As, 5 Sn–As | 2.39 | 1.061 | 0.768 | 0.712 |
| (1 0 −2) | 160 | 293.1 | yes | 30 Cs–As, 8 Sn–As, 4 Al–Sn, 4 Al–As | 1.68 | 1.078 | 0.727 | 0.727 |
| (4 0 −1) | 120 | 252.6 | yes | 26 Cs–As, 8 Sn–As, 4 Al–Sn | 0.92 | 0.850 | 0.730 | 0.729 |
| (1 0 −2) | 160 | 293.1 | no | 29 Cs–As, 8 Sn–As, 4 Al–Sn, 4 Al–As | 2.16 | 1.095 | 0.781 | 0.733 |
| (1 0 −1) | 80 | 165.4 | no | 3 Sn–As, 3 Al–Sn, 2 Al–As, 16 Cs–As | 1.61 | 0.931 | 0.733 | 0.733 |
| (1 0 −1) | 40 | 82.7 | no | 2 Al–Sn, 1 Al–As, 1 Sn–As, 8 Cs–As | 0.69 | 0.907 | 0.736 | 0.736 |
| (1 0 −1) | 80 | 165.4 | no | 3 Sn–As, 3 Al–Sn, 2 Al–As, 16 Cs–As | 1.19 | 0.923 | 0.746 | 0.745 |
| (3 0 −1) | 80 | 188.8 | yes | 20 Cs–As, 4 Sn–As, 2 Al–As, 2 Al–Sn | 0.66 | 0.862 | 0.751 | 0.751 |
| (2 0 −3) | 120 | 224.6 | no | 1 Sn–As, 21 Cs–As, 6 Al–As, 4 Al–Sn | 1.08 | 1.059 | 0.762 | 0.762 |
| (001) | 40 | 78.6 | no | 7 Cs–As, 2 Sn–As, 2 Al–As | 0.64 | 0.944 | 0.767 | 0.767 |
| (2 0 −3) | 120 | 224.6 | yes | 20 Cs–As, 8 Al–As, 4 Al–Sn | 1.40 | 1.107 | 0.768 | 0.768 |
| (101) | 60 | 121.2 | yes | 4 Al–As, 2 Sn–As, 12 Cs–As | 1.10 | 0.940 | 0.769 | 0.769 |
| (001) | 40 | 78.6 | no | 3 Sn–As, 1 Al–Sn, 8 Cs–As | 2.99 | 0.969 | 0.792 | 0.792 |
| (2 0 −3) | 60 | 112.3 | no | 1 Sn–As, 11 Cs–As, 2 Al–As, 2 Al–Sn | 0.58 | 0.988 | 0.848 | 0.835 |
| (2 0 −1) | 80 | 129.1 | yes | 16 Cs–As, 4 Al–As, 4 Al–Sn | 0.93 | 1.246 | 0.849 | 0.849 |
| (3 0 −1) | 80 | 188.8 | no | 2 Al–Sn, 3 Al–As, 5 Sn–As, 21 Cs–As | 1.11 | 1.054 | 0.867 | 0.867 |
| (3 0 −1) | 80 | 188.8 | no | 17 Cs–As, 2 Al–As, 7 Sn–As, 2 Al–Sn | 1.09 | 1.025 | 0.899 | 0.899 |
| (3 0 −1) | 80 | 188.8 | no | 6 Al–As, 4 Al–Sn, 18 Cs–As, 5 Sn–As | 2.49 | 1.388 | 0.912 (cut to 40 steps, as more were rejected) | rejected |
| (201) | 80 | 179.9 | yes | 10 Cs–As, 4 Al–Sn, 8 Al–As, 8 Sn–As | 1.76 | 1.570 | 0.925 (cut to 40 steps, as more were rejected) | rejected |
| (100) | 40 | 67.7 | yes | 2 Al–Sn, 2 Al–As, 2 Sn–As | 0.73 | 1.172 | 0.926 | 0.919 |
| (1 0 −2) | 80 | 146.5 | yes | 8 Sn–As, 16 Cs–As, 2 Al–As | 2.45 | 1.267 | 1.047 | 0.968 |
| (1 0 −1) | 40 | 82.7 | yes | 6 Cs–As, 6 Al–As | 0.56 | 1.351 | 1.198 | rejected |

A face's best cut is its lowest, though a tie within 5% goes to one with like sides, and then to the one with fewest atoms. The whole ranking took 11 minutes on a machine with 16 CPU cores.

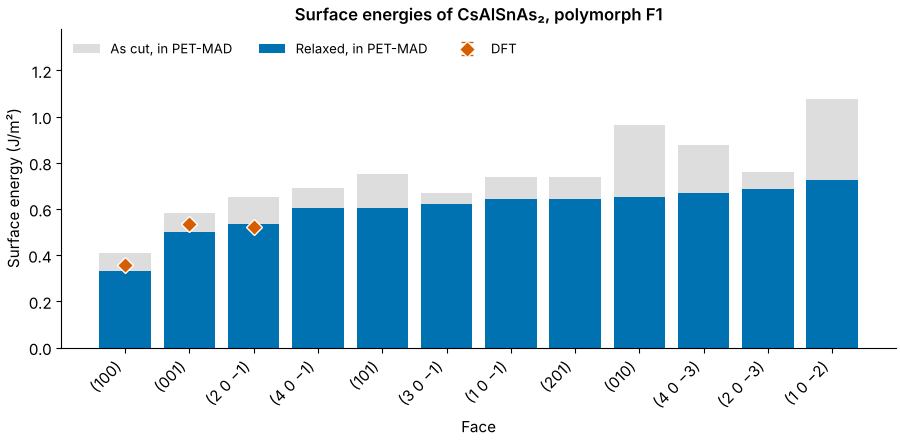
The energy of each face's best cut, before and after relaxing in PET-MAD, and in DFT for the faces that were run there, with their numerical errors where those are larger than the markers.

### The equilibrium shape

By Wulff's construction, the shape of least surface energy for its volume has each face at a distance from the centre in proportion to its γ. A face whose plane lies outside the others' doesn't appear. Where a slab's sides differ, both get their mean energy.

| Face | γ (J/m²) | Share of the area |
| --- | --- | --- |
| (100) | 0.332 | 40% |
| (001) | 0.501 | 26% |
| (2 0 −1) | 0.534 | 8% |
| (4 0 −1) | 0.603 | none |
| (101) | 0.606 | none |
| (3 0 −1) | 0.624 | none |
| (1 0 −1) | 0.644 | 1% |
| (201) | 0.644 | none |
| (010) | 0.653 | 24% |
| (4 0 −3) | 0.671 | none |
| (2 0 −3) | 0.686 | none |
| (1 0 −2) | 0.727 | none |

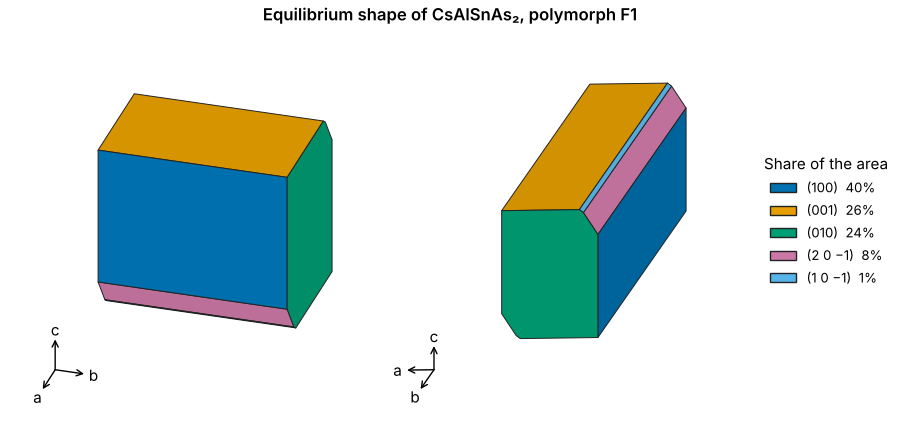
The equilibrium shape by Wulff's construction from PET-MAD's surface energies, seen from two directions. Faces that symmetry makes equal share a colour with their opposites, and the arrows are the cell's edges.

The mean over the area is Σ share × γ = 0.476 J/m², and the faces' spread about it is 27% of that. With the distances in units of γ, the shape has an area of 5.701 and a volume of 0.9039, so its shape factor A/V^(2/3) is 6.10, against (36π)^(1/3) = 4.84 for a sphere. The crystal has 30.43 Å³ an atom, so a particle whose volume is that of a cube of side L has a surface energy per atom of 29.69 meV/Å² × 6.10 × 30.43 Å³/L, which is 110 meV for 5 nm, 28 meV for 20 nm and 6 meV for 100 nm.

### Slabs in DFT

The faces (100), (2 0 −1) and (001) are calculated in r²SCAN+rVV10, in VASP with a 600 eV cutoff. Each run starts from PET-MAD's slab. After each DFT point, the next geometry is the least of PET-MAD's energy with its slope corrected to DFT's forces, within 0.2 Å.

#### The (100) face

The slab has 80 atoms in 2 repeats of the crystal, and as cut is 18.0 Å thick between its outermost atoms, with 16.4 Å of vacuum. Its surface cell is 8.132 by 16.651 Å at 90.0°, with an area of 135.40 Å², and its k-mesh is 3×2×1. The cut breaks 26 Cs–As bonds in each surface cell. For speed the projectors are applied in real space, here and in the crystal's run. The cell is twice the face's smallest, so that a plane of atoms can be shared between the two sides. A symmetry turns one side into the other, so the slab has no dipole. The 28 atoms nearest the middle are held.

The crystal itself is calculated first, in a cell with the same surface vectors and a 3×2×3 mesh, so that errors of the mesh cancel. VASP printed:

```
  FREE ENERGIE OF THE ION-ELECTRON SYSTEM (eV)
  ---------------------------------------------------
  free  energy   TOTEN  =      -708.76327162 eV

  energy  without entropy=     -708.76327162  energy(sigma->0) =     -708.76327162

 POSITION                                       TOTAL-FORCE (eV/Angst)
 -----------------------------------------------------------------------------------
      4.06580      6.82620      3.26749         0.002443     -0.007505      0.008769
      4.06581     14.63465      5.65849        -0.001469      0.016316     -0.011276
      2.03290     12.71401      4.49699         0.001469     -0.016316      0.011276
      2.03291      3.87119      6.88798        -0.002443      0.007505     -0.008769
      8.13161      6.82620      3.26749         0.002443     -0.007505      0.008769
      8.13161     14.63465      5.65849        -0.001469      0.016316     -0.011276
      6.09871     12.71401      4.49699         0.001469     -0.016316      0.011276
      6.09871      3.87119      6.88798        -0.002443      0.007505     -0.008769
      2.03290      8.67727      6.48188        -0.002869      0.014939      0.025492
      2.03290      5.67407      2.46725        -0.000694     -0.015271     -0.001672
      4.06581     13.62737      3.38119        -0.001976      0.009705     -0.026566
      2.03290     18.16244      7.56647        -0.001656      0.000574      0.014346
      4.06581      5.02332      7.68822         0.000694      0.015271      0.001672
      4.06581      9.18623      2.58901         0.001656     -0.000574     -0.014346
      2.03290     13.72129      6.77429         0.001976     -0.009705      0.026566
      4.06580      2.02012      3.67359         0.002869     -0.014939     -0.025492
      6.09871      8.67727      6.48188        -0.002869      0.014939      0.025492
      6.09871      5.67407      2.46725        -0.000694     -0.015271     -0.001672
      8.13161     13.62737      3.38119        -0.001976      0.009705     -0.026566
      6.09871     18.16244      7.56647        -0.001656      0.000574      0.014346
      8.13161      5.02332      7.68822         0.000694      0.015271      0.001672
      8.13161      9.18623      2.58901         0.001656     -0.000574     -0.014346
      6.09871     13.72129      6.77429         0.001976     -0.009705      0.026566
      8.13161      2.02012      3.67359         0.002869     -0.014939     -0.025492
      2.03290      3.67922      4.22820        -0.000082      0.021263     -0.008433
      4.06581      7.01817      5.92728         0.000082     -0.021263      0.008433
      4.06580     17.36137      6.01286        -0.000054     -0.007098     -0.010313
      2.03291      9.98729      4.14262         0.000054      0.007098      0.010313
      6.09871      3.67922      4.22820        -0.000082      0.021263     -0.008433
      8.13161      7.01817      5.92728         0.000082     -0.021263      0.008433
      8.13161     17.36137      6.01286        -0.000054     -0.007098     -0.010313
      6.09871      9.98729      4.14262         0.000054      0.007098      0.010313
      4.06581      3.56580      0.58272        -0.000000      0.000000      0.000000
      2.03290     16.12615      1.74815        -0.000158     -0.004449      0.009823
      4.06581     11.22251      8.40733         0.000158      0.004449     -0.009823
      2.03290     11.89143      0.58272        -0.000000      0.000000      0.000000
      8.13161      3.56580      0.58272        -0.000000      0.000000      0.000000
      6.09871     16.12615      1.74815        -0.000158     -0.004449      0.009823
      8.13161     11.22251      8.40733         0.000158      0.004449     -0.009823
      6.09871     11.89143      0.58272        -0.000000      0.000000      0.000000
 -----------------------------------------------------------------------------------
    total drift:                               -0.000088     -0.000741      0.000147
```

Its 40 atoms have −708.7633 eV, or −17.71908 eV each, and its largest force is 0.030 eV/Å. Those leftover forces are taken off the slab's, and the work that they do is added back to its energy, so that only the face moves the atoms.

The slab's point 1:

```
       N       E                     dE             d eps       ncg     rms          rms(c)
DAV:   1    -0.141136414973E+04   -0.14114E+04   -0.23874E+01  5475   0.135E+01    0.941E+00
DAV:   2    -0.141146450806E+04   -0.10036E+00   -0.21807E+00  8325   0.433E+00    0.787E+00
DAV:   3    -0.141141707125E+04    0.47437E-01   -0.21618E-01  8280   0.109E+00    0.658E+00
DAV:   4    -0.141141646896E+04    0.60229E-03   -0.37170E-01  7320   0.136E+00    0.182E+00
DAV:   5    -0.141142735710E+04   -0.10888E-01   -0.74913E-02  7905   0.690E-01    0.980E-01
DAV:   6    -0.141142441700E+04    0.29401E-02   -0.12082E-02  7785   0.399E-01    0.771E-01
DAV:   7    -0.141142411954E+04    0.29745E-03   -0.51194E-03  7320   0.192E-01    0.411E-01
DAV:   8    -0.141142406219E+04    0.57356E-04   -0.88680E-04  6480   0.150E-01    0.132E-01
DAV:   9    -0.141142402861E+04    0.33578E-04   -0.38541E-04  5670   0.781E-02    0.508E-02
DAV:  10    -0.141142405983E+04   -0.31224E-04   -0.88523E-05  3750   0.591E-02    0.606E-02
DAV:  11    -0.141142424942E+04   -0.18959E-03   -0.11346E-04  3975   0.561E-02    0.255E-02
DAV:  12    -0.141142441853E+04   -0.16911E-03   -0.77644E-05  3750   0.439E-02    0.207E-02
DAV:  13    -0.141142455810E+04   -0.13957E-03   -0.40121E-05  3465   0.486E-02    0.100E-02
DAV:  14    -0.141142471314E+04   -0.15504E-03   -0.49134E-05  3630   0.335E-02    0.878E-03
DAV:  15    -0.141142501545E+04   -0.30231E-03   -0.11391E-04  3855   0.400E-02    0.112E-02
DAV:  16    -0.141142509876E+04   -0.83314E-04   -0.24596E-05  3495   0.339E-02    0.851E-03
DAV:  17    -0.141142533567E+04   -0.23691E-03   -0.91381E-05  3540   0.286E-02    0.369E-03
DAV:  18    -0.141142540226E+04   -0.66588E-04   -0.20880E-05  3480   0.294E-02    0.309E-03
DAV:  19    -0.141142548007E+04   -0.77809E-04   -0.14643E-05  3405   0.246E-02    0.288E-03
DAV:  20    -0.141142555983E+04   -0.79765E-04   -0.31000E-05  3510   0.270E-02    0.188E-03
DAV:  21    -0.141142558913E+04   -0.29301E-04   -0.88756E-06  3375   0.214E-02    0.200E-03
DAV:  22    -0.141142562560E+04   -0.36467E-04   -0.10256E-05  3240   0.239E-02    0.139E-03
DAV:  23    -0.141142566455E+04   -0.38953E-04   -0.17681E-05  3450   0.199E-02    0.234E-03
DAV:  24    -0.141142567565E+04   -0.11101E-04   -0.66765E-06  3360   0.226E-02
   1 F= -.14114257E+04 E0= -.14114257E+04  d E =-.205985E-20

  FREE ENERGIE OF THE ION-ELECTRON SYSTEM (eV)
  ---------------------------------------------------
  free  energy   TOTEN  =     -1411.42567565 eV

  energy  without entropy=    -1411.42567565  energy(sigma->0) =    -1411.42567565

 POSITION                                       TOTAL-FORCE (eV/Angst)
 -----------------------------------------------------------------------------------
      4.06973      6.80050     10.76369         0.010247     -0.027208      0.084729
      8.13093      6.79706     10.79495        -0.016128     -0.064191      0.009454
      2.03230     12.62845     12.10863         0.002969      0.000756     -0.032598
      6.09844     12.62711     12.15158         0.004758     -0.028900     -0.029085
      4.06469     14.61091     13.26352        -0.002491      0.101723     -0.001711
      0.00164     14.60233     13.26055        -0.001134      0.102371     -0.003300
      2.03290      3.87119     14.49527        -0.020857      0.187943      0.038702
      6.09871      3.87119     14.49527         0.020878      0.166673      0.023817
      6.09871     10.39200     19.86482         0.020881     -0.164075     -0.023591
      2.03290     10.39200     19.86482        -0.020859     -0.185336     -0.038501
      4.06469     16.30355     21.09657        -0.003727     -0.101818     -0.007158
      0.00164     16.31213     21.09954         0.000346     -0.099231     -0.000705
      6.09844      1.63607     22.20851         0.004759      0.024740      0.028028
      2.03230      1.63474     22.25146         0.001985      0.007016      0.032244
      4.06973      7.46269     23.59640         0.011185      0.033364     -0.084541
      8.13093      7.46613     23.56514        -0.015891      0.060051     -0.006495
      2.04226      5.65092      9.94945         0.021981      0.004365     -0.048546
      6.09189      5.64299      9.95066        -0.030298      0.003080     -0.049669
      4.06917      9.17648     10.21608        -0.013818      0.032727     -0.039218
      8.12912      9.16906     10.21973         0.012990      0.025450     -0.046199
      4.07514     13.54498     11.00714        -0.026515     -0.003614     -0.031636
      8.12264     13.54897     11.00256         0.026857     -0.005296     -0.023192
      4.05374      2.17881     11.27580        -0.016836     -0.036799     -0.046449
      0.01145      2.16738     11.27488         0.023252      0.035837     -0.036199
      2.03290      8.67727     14.08917         0.015455     -0.140978     -0.020884
      6.09871      8.67727     14.08917        -0.012917     -0.244769      0.181037
      2.03290     13.72129     14.38157        -0.003231      0.002328     -0.049113
      6.09871     13.72129     14.38157         0.006312      0.055574      0.152182
      2.03290      1.51116     15.17375        -0.005465     -0.074656     -0.157822
      6.09871      1.51116     15.17375         0.005037     -0.073878     -0.173171
      4.06581      5.02332     15.29551         0.007283      0.003753     -0.033436
      0.00000      5.02332     15.29551        -0.007795      0.000624      0.011175
      4.06581      9.23987     19.06458         0.007282     -0.007105      0.029745
      0.00000      9.23987     19.06458        -0.007795     -0.004001     -0.014864
      6.09871     12.75202     19.18633         0.005020      0.075343      0.170911
      2.03290     12.75202     19.18633        -0.005465      0.076072      0.155538
      6.09871      0.54189     19.97852         0.006300     -0.058735     -0.153395
      2.03290      0.54189     19.97852        -0.003236     -0.005423      0.048044
      6.09871      5.58592     20.27092        -0.012923      0.243349     -0.180678
      2.03290      5.58592     20.27092         0.015473      0.139548      0.021212
      4.05374     12.08438     23.08428        -0.016969      0.041921      0.049683
      0.01145     12.09580     23.08520         0.017000     -0.029015      0.034719
      4.07514      0.71820     23.35295        -0.029215      0.006204      0.033576
      8.12264      0.71421     23.35753         0.028308      0.004534      0.028188
      4.06917      5.08671     24.14401        -0.013753     -0.035444      0.043084
      8.12912      5.09413     24.14036         0.012364     -0.030449      0.053654
      6.09189      8.62019     24.40943        -0.025909     -0.003902      0.050142
      2.04226      8.61227     24.41064         0.014378     -0.010663      0.047470
      2.03205      9.95038     11.73220         0.001807      0.045750      0.021132
      6.10051      9.92236     11.77446        -0.003503      0.033389      0.054370
      2.03901      3.81870     11.83094        -0.002216      0.036364     -0.042393
      6.09098      3.80166     11.82601         0.007222      0.033596     -0.043484
      4.06145      7.00990     13.48630        -0.002797     -0.044909     -0.013132
      0.00451      7.01172     13.49669         0.001875     -0.050667      0.022395
      4.06202      0.75119     13.58426         0.004174     -0.020169     -0.024907
      0.00363      0.74309     13.59448        -0.006184     -0.053100      0.000465
      4.06202     13.51200     20.77583         0.004985      0.021033      0.024949
      0.00363     13.52010     20.76561        -0.005019      0.054361     -0.002101
      4.06145      7.25328     20.87379        -0.003659      0.044730      0.014233
      0.00451      7.25147     20.86340         0.002485      0.051815     -0.023365
      6.09098     10.46153     22.53408         0.007226     -0.033135      0.043544
      2.03901     10.44449     22.52915        -0.001962     -0.036657      0.043430
      6.10051      4.34082     22.58562        -0.003106     -0.034892     -0.052718
      2.03205      4.31281     22.62789         0.001848     -0.045262     -0.020597
      6.10443     11.59635      8.47736        -0.001987     -0.018972      0.144204
      8.12704      3.73236      7.99117         0.009896      0.042706      0.166155
      2.04710     16.19811     10.05632         0.009625     -0.005302      0.020860
      6.08872     16.25129     10.22186        -0.013968      0.004989     -0.027484
      4.06581     11.22251     16.01461        -0.004500     -0.057999     -0.010734
      0.00000     11.22251     16.01461         0.004418     -0.059317     -0.007794
      4.06581     15.45723     17.18004         0.000187     -0.000448      0.000165
      0.00000     15.45723     17.18004        -0.000290     -0.000444      0.000166
      6.09871      7.13159     17.18004        -0.001559     -0.000039      0.000200
      2.03290      7.13159     17.18004         0.001413     -0.000034      0.000202
      4.06581      3.04067     18.34548        -0.004513      0.057997      0.011281
      0.00000      3.04067     18.34548         0.004411      0.059314      0.008344
      6.08872     14.66317     24.13823        -0.013868     -0.005868      0.027668
      2.04710     14.71635     24.30377         0.009867      0.005578     -0.020267
      6.10443      2.66684     25.88273        -0.002021      0.018501     -0.143973
      8.12704     10.53083     26.36892         0.009638     -0.042767     -0.165995
 -----------------------------------------------------------------------------------
    total drift:                                0.001226      0.006885     -0.013009
```

The slab's point 2, which is its lowest:

```
       N       E                     dE             d eps       ncg     rms          rms(c)
DAV:   1    -0.140973743963E+04   -0.14097E+04   -0.16004E+02  6075   0.193E+01    0.169E+01
DAV:   2    -0.141139694561E+04   -0.16595E+01   -0.13990E+01  7500   0.128E+01    0.768E-01
DAV:   3    -0.141146121927E+04   -0.64274E-01   -0.66977E-01  8145   0.224E+00    0.233E+00
DAV:   4    -0.141146427362E+04   -0.30543E-02   -0.59959E-02  7965   0.870E-01    0.252E+00
DAV:   5    -0.141146448645E+04   -0.21283E-03   -0.66324E-03  8010   0.299E-01    0.215E+00
DAV:   6    -0.141146569803E+04   -0.12116E-02   -0.10990E-02  6810   0.319E-01    0.614E-01
DAV:   7    -0.141146841265E+04   -0.27146E-02   -0.83991E-03  7440   0.217E-01    0.267E-01
DAV:   8    -0.141146832301E+04    0.89642E-04   -0.11286E-03  7095   0.102E-01    0.174E-01
DAV:   9    -0.141146832542E+04   -0.24089E-05   -0.14886E-04  4290   0.488E-02
   1 F= -.14114683E+04 E0= -.14114683E+04  d E =-.193553E-25

  FREE ENERGIE OF THE ION-ELECTRON SYSTEM (eV)
  ---------------------------------------------------
  free  energy   TOTEN  =     -1411.46832542 eV

  energy  without entropy=    -1411.46832542  energy(sigma->0) =    -1411.46832542

 POSITION                                       TOTAL-FORCE (eV/Angst)
 -----------------------------------------------------------------------------------
      4.07102      6.82274     10.79057         0.003477     -0.007577      0.002592
      8.12516      6.80355     10.79533        -0.004289     -0.004369      0.009293
      2.03230     12.64745     12.10201         0.000682     -0.006576      0.012506
      6.09990     12.64302     12.15031         0.000799     -0.017721      0.004286
      4.06543     14.63187     13.27110        -0.000918      0.021928     -0.009410
      0.00055     14.62176     13.26836         0.001409      0.017845     -0.008617
      2.03290      3.87119     14.49527        -0.024060      0.188229      0.013443
      6.09871      3.87119     14.49527         0.024219      0.174238     -0.005729
      6.09871     10.39200     19.86482         0.024226     -0.172045      0.006059
      2.03290     10.39200     19.86482        -0.024066     -0.186025     -0.013162
      4.06543     16.28259     21.08899        -0.001578     -0.018169      0.012504
      0.00055     16.29270     21.09173         0.001042     -0.012021      0.008208
      6.09990      1.62016     22.20978         0.001916      0.016638     -0.007832
      2.03230      1.61573     22.25808         0.000266      0.011745     -0.012601
      4.07102      7.44045     23.56952         0.001497      0.009799     -0.006817
      8.12516      7.45963     23.56476         0.000824      0.004916     -0.010568
      2.05294      5.68158      9.95013        -0.004139     -0.013890     -0.005053
      6.07772      5.66642      9.94466        -0.003382     -0.011078     -0.003718
      4.06514      9.19496     10.22694         0.004100      0.014998     -0.002553
      8.13001      9.18010     10.22714        -0.004422      0.012055     -0.009517
      4.07509     13.56434     11.01038         0.001963      0.009634     -0.031998
      8.12343     13.57075     11.00601        -0.009610      0.011597     -0.028583
      4.05373      2.18736     11.26647        -0.001340     -0.012766     -0.024706
      0.01269      2.18233     11.28976        -0.003516     -0.002916     -0.033300
      2.03290      8.67727     14.08917        -0.004612     -0.121013      0.002988
      6.09871      8.67727     14.08917         0.001962     -0.241817      0.240747
      2.03290     13.72129     14.38157        -0.000740      0.061255     -0.050934
      6.09871     13.72129     14.38157         0.002897      0.108671      0.176772
      2.03290      1.51116     15.17375         0.018603     -0.053740     -0.158877
      6.09871      1.51116     15.17375        -0.019882     -0.049815     -0.166084
      4.06581      5.02332     15.29551         0.007781     -0.006961     -0.007480
      0.00000      5.02332     15.29551        -0.007768     -0.007534      0.018213
      4.06581      9.23987     19.06458         0.007772      0.003113      0.003939
      0.00000      9.23987     19.06458        -0.007793      0.003694     -0.021819
      6.09871     12.75202     19.18633        -0.019926      0.051019      0.163935
      2.03290     12.75202     19.18633         0.018647      0.054889      0.156772
      6.09871      0.54189     19.97852         0.002881     -0.111973     -0.177842
      2.03290      0.54189     19.97852        -0.000744     -0.064713      0.049917
      6.09871      5.58592     20.27092         0.001910      0.239941     -0.240256
      2.03290      5.58592     20.27092        -0.004612      0.119272     -0.002578
      4.05373     12.07583     23.09362         0.001114      0.011821      0.027365
      0.01269     12.08085     23.07033        -0.000821      0.008396      0.034964
      4.07509      0.69885     23.34971        -0.001192     -0.014560      0.032377
      8.12343      0.69244     23.35408         0.000023     -0.014808      0.031952
      4.06514      5.06823     24.13315         0.003913     -0.010721      0.005803
      8.13001      5.08309     24.13294        -0.004155     -0.010860      0.011399
      6.07772      8.59677     24.41543         0.003122      0.014970      0.003755
      2.05294      8.58161     24.40996        -0.004810      0.015384      0.004007
      2.02884      9.96928     11.74031         0.000499      0.003726      0.015778
      6.10076      9.93502     11.78902        -0.000608      0.014534      0.006952
      2.04584      3.83881     11.82528        -0.000889      0.030600     -0.006653
      6.08602      3.82004     11.82009         0.001354      0.029153     -0.008386
      4.06083      7.01103     13.49646        -0.000644     -0.018653      0.007650
      0.00483      7.00869     13.49742         0.001779     -0.025171      0.006014
      4.06354      0.76199     13.57738        -0.002537     -0.002544     -0.004618
      0.00184      0.74795     13.59869         0.003002      0.003988     -0.010778
      4.06354     13.50120     20.78271        -0.002674      0.000252      0.005429
      0.00184     13.51523     20.76140         0.003761     -0.004651      0.009014
      4.06083      7.25215     20.86362        -0.001054      0.018530     -0.008383
      0.00483      7.25450     20.86266         0.001472      0.024458     -0.006500
      6.08602     10.44314     22.54000         0.001808     -0.029944      0.009289
      2.04584     10.42438     22.53481        -0.000983     -0.031308      0.008405
      6.10076      4.32817     22.57107        -0.000812     -0.015491     -0.005129
      2.02884      4.29391     22.61978         0.000440     -0.004596     -0.015845
      6.10294     11.61608      8.55470        -0.000316      0.015725      0.055790
      0.01156      3.72102      8.10281         0.010644     -0.007702      0.070790
      2.04803     16.21031     10.07837        -0.000657      0.005251      0.008011
      6.08598     16.26788     10.17320        -0.001091      0.008221     -0.039179
      4.06581     11.22251     16.01461        -0.005562     -0.055578     -0.015526
      0.00000     11.22251     16.01461         0.005782     -0.058084     -0.013680
      4.06581     15.45723     17.18004        -0.001087     -0.000635      0.000213
      0.00000     15.45723     17.18004         0.001310     -0.000638      0.000212
      6.09871      7.13159     17.18004         0.001672     -0.000241      0.000244
      2.03290      7.13159     17.18004        -0.001532     -0.000240      0.000247
      4.06581      3.04067     18.34548        -0.005559      0.055160      0.016168
      0.00000      3.04067     18.34548         0.005790      0.057662      0.014323
      6.08598     14.64658     24.18689        -0.000911     -0.008902      0.039497
      2.04803     14.70415     24.28172        -0.000942     -0.005755     -0.007449
      6.10294      2.64711     25.80539        -0.001093     -0.016531     -0.055211
      0.01156     10.54217     26.25728         0.010969      0.007026     -0.070455
 -----------------------------------------------------------------------------------
    total drift:                               -0.008339      0.023035     -0.016906
```

The whole job in r²SCAN+rVV10, with the crystal's run, took 67 minutes on a machine with 60 CPU cores. For each point the relaxation's driver returned the following. Its force is the largest on a free atom, after the crystal's are taken off.

| Point | Energy (eV) | Work added back (eV) | Largest force (eV/Å) | Surface energy (J/m²) | Expected further fall (J/m²) | Electronic cycles |
| --- | --- | --- | --- | --- | --- | --- |
| 1 | −1411.4257 | 0.0081 | 0.172 | 0.3614 | 0.0025 | 24 |
| 2 | −1411.4683 | 0.0080 | 0.072 | 0.3589 | 0.0006 | 9 |

At the lowest point, γ = (E_slab + W − N e_crystal)/2A = (−1411.4683 + (0.0080) − 80 × (−17.71908))/(2 × 135.40) = 0.02240 eV/Å², or 0.359 J/m². PET-MAD gave 0.332. The largest force on a held atom is 0.34 eV/Å. The relaxation ends here, since a further step is expected to gain under 0.004 J/m².

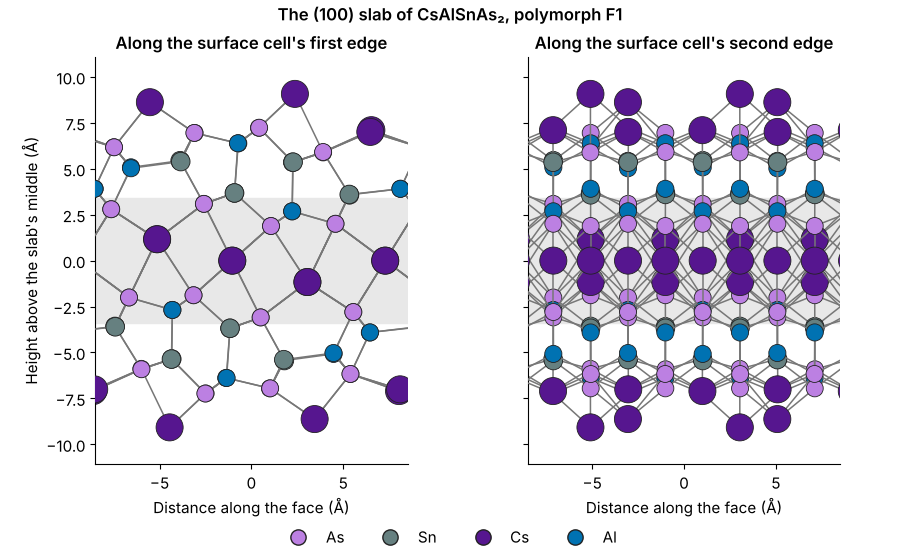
The (100) slab at its lowest point in DFT, seen edge on from two directions, with vacuum above and below. The grey band spans the atoms that were held where the crystal has them.

To test the thickness, the same cut is relaxed in PET-MAD with more repeats and a deeper skin of free atoms, in the cut's own symmetry. It returned:

| Atoms | Thickness (Å) | Energy (eV) | Crystal's energy per atom (eV) | γ (J/m²) |
| --- | --- | --- | --- | --- |
| 80 | 17.98 | −360.6661 | −4.578505 | 0.3322 |
| 120 | 26.97 | −543.9258 | −4.578505 | 0.3251 |

Once relaxed it has Cs outermost. The atom that moved most is Cs 68, by 0.83 Å. The atoms are numbered in the order of VASP's output. In the table x and y lie in the face and z is the height above the slab's middle, all in Å. The move is from the atom's place in the crystal, and a positive outward move is away from the middle. Neighbours are counted out to the bonds' cutoffs.

| Atom | x | y | z | Move | Outward | Neighbours in the crystal, as cut and relaxed |
| --- | --- | --- | --- | --- | --- | --- |
| Al 1 | 4.071 | 6.823 | −6.389 | 0.084 | +0.084 | 4, 4, 4 |
| Al 2 | −0.006 | 6.804 | −6.385 | 0.083 | +0.079 | 4, 4, 4 |
| Al 3 | 2.032 | 12.647 | −5.078 | 0.067 | +0.002 | 4, 4, 4 |
| Al 4 | 6.100 | 12.643 | −5.030 | 0.085 | −0.046 | 4, 4, 4 |
| Al 5 | 4.065 | 14.632 | −3.909 | 0.006 | −0.005 | 4, 4, 4 |
| Al 6 | 0.001 | 14.622 | −3.912 | 0.013 | −0.003 | 4, 4, 4 |
| Al 7 | 2.033 | 3.871 | −2.685 | held |  | 4, 4, 4 |
| Al 8 | 6.099 | 3.871 | −2.685 | held |  | 4, 4, 4 |
| Al 9 | 6.099 | 10.392 | 2.685 | held |  | 4, 4, 4 |
| Al 10 | 2.033 | 10.392 | 2.685 | held |  | 4, 4, 4 |
| Al 11 | 4.065 | 16.283 | 3.909 | 0.006 | −0.005 | 4, 4, 4 |
| Al 12 | 0.001 | 16.293 | 3.912 | 0.013 | −0.003 | 4, 4, 4 |
| Al 13 | 6.100 | 1.620 | 5.030 | 0.085 | −0.046 | 4, 4, 4 |
| Al 14 | 2.032 | 1.616 | 5.078 | 0.067 | +0.002 | 4, 4, 4 |
| Al 15 | 4.071 | 7.440 | 6.389 | 0.084 | +0.084 | 4, 4, 4 |
| Al 16 | −0.006 | 7.460 | 6.385 | 0.083 | +0.079 | 4, 4, 4 |
| As 17 | 2.053 | 5.682 | −7.230 | 0.126 | +0.124 | 6, 4, 4 |
| As 18 | 6.078 | 5.666 | −7.235 | 0.132 | +0.130 | 6, 4, 4 |
| As 19 | 4.065 | 9.195 | −6.953 | 0.032 | −0.031 | 7, 4, 4 |
| As 20 | −0.002 | 9.180 | −6.953 | 0.031 | −0.031 | 7, 4, 4 |
| As 21 | 4.075 | 13.564 | −6.170 | 0.067 | −0.022 | 7, 6, 6 |
| As 22 | −0.008 | 13.571 | −6.174 | 0.060 | −0.018 | 7, 6, 6 |
| As 23 | 4.054 | 2.187 | −5.914 | 0.168 | +0.014 | 6, 5, 5 |
| As 24 | 0.013 | 2.182 | −5.890 | 0.163 | −0.009 | 6, 6, 6 |
| As 25 | 2.033 | 8.677 | −3.091 | held |  | 6, 6, 6 |
| As 26 | 6.099 | 8.677 | −3.091 | held |  | 6, 6, 6 |
| As 27 | 2.033 | 13.721 | −2.798 | held |  | 7, 7, 7 |
| As 28 | 6.099 | 13.721 | −2.798 | held |  | 7, 7, 7 |
| As 29 | 2.033 | 1.511 | −2.006 | held |  | 7, 7, 7 |
| As 30 | 6.099 | 1.511 | −2.006 | held |  | 7, 7, 7 |
| As 31 | 4.066 | 5.023 | −1.885 | held |  | 6, 6, 6 |
| As 32 | 0.000 | 5.023 | −1.885 | held |  | 6, 6, 6 |
| As 33 | 4.066 | 9.240 | 1.885 | held |  | 6, 6, 6 |
| As 34 | 0.000 | 9.240 | 1.885 | held |  | 6, 6, 6 |
| As 35 | 6.099 | 12.752 | 2.006 | held |  | 7, 7, 7 |
| As 36 | 2.033 | 12.752 | 2.006 | held |  | 7, 7, 7 |
| As 37 | 6.099 | 0.542 | 2.798 | held |  | 7, 7, 7 |
| As 38 | 2.033 | 0.542 | 2.798 | held |  | 7, 7, 7 |
| As 39 | 6.099 | 5.586 | 3.091 | held |  | 6, 6, 6 |
| As 40 | 2.033 | 5.586 | 3.091 | held |  | 6, 6, 6 |
| As 41 | 4.054 | 12.076 | 5.914 | 0.168 | +0.014 | 6, 5, 5 |
| As 42 | 0.013 | 12.081 | 5.890 | 0.163 | −0.009 | 6, 6, 6 |
| As 43 | 4.075 | 0.699 | 6.170 | 0.067 | −0.022 | 7, 6, 6 |
| As 44 | −0.008 | 0.692 | 6.174 | 0.060 | −0.018 | 7, 6, 6 |
| As 45 | 4.065 | 5.068 | 6.953 | 0.032 | −0.031 | 7, 4, 4 |
| As 46 | −0.002 | 5.083 | 6.953 | 0.032 | −0.031 | 7, 4, 4 |
| As 47 | 6.078 | 8.597 | 7.235 | 0.132 | +0.130 | 6, 4, 4 |
| As 48 | 2.053 | 8.582 | 7.230 | 0.126 | +0.124 | 6, 4, 4 |
| Sn 49 | 2.029 | 9.969 | −5.440 | 0.021 | +0.010 | 4, 4, 4 |
| Sn 50 | 6.101 | 9.935 | −5.391 | 0.065 | −0.039 | 4, 4, 4 |
| Sn 51 | 2.046 | 3.839 | −5.355 | 0.160 | +0.010 | 4, 4, 4 |
| Sn 52 | 6.086 | 3.820 | −5.360 | 0.142 | +0.015 | 4, 4, 4 |
| Sn 53 | 4.061 | 7.011 | −3.684 | 0.039 | +0.038 | 4, 4, 4 |
| Sn 54 | 0.005 | 7.009 | −3.683 | 0.039 | +0.037 | 4, 4, 4 |
| Sn 55 | 4.064 | 0.762 | −3.603 | 0.067 | +0.043 | 4, 4, 4 |
| Sn 56 | 0.002 | 0.748 | −3.581 | 0.044 | +0.021 | 4, 4, 4 |
| Sn 57 | 4.064 | 13.501 | 3.603 | 0.067 | +0.043 | 4, 4, 4 |
| Sn 58 | 0.002 | 13.515 | 3.581 | 0.044 | +0.021 | 4, 4, 4 |
| Sn 59 | 4.061 | 7.252 | 3.684 | 0.039 | +0.038 | 4, 4, 4 |
| Sn 60 | 0.005 | 7.255 | 3.683 | 0.039 | +0.037 | 4, 4, 4 |
| Sn 61 | 6.086 | 10.443 | 5.360 | 0.142 | +0.015 | 4, 4, 4 |
| Sn 62 | 2.046 | 10.424 | 5.355 | 0.160 | +0.010 | 4, 4, 4 |
| Sn 63 | 6.101 | 4.328 | 5.391 | 0.065 | −0.039 | 4, 4, 4 |
| Sn 64 | 2.029 | 4.294 | 5.440 | 0.021 | +0.010 | 4, 4, 4 |
| Cs 65 | 6.103 | 11.616 | −8.625 | 0.457 | −0.365 | 8, 4, 4 |
| Cs 66 | 0.012 | 3.721 | −9.077 | 0.178 | +0.087 | 6, 3, 3 |
| Cs 67 | 2.048 | 16.210 | −7.102 | 0.728 | −0.723 | 7, 4, 4 |
| Cs 68 | 6.086 | 16.268 | −7.007 | 0.830 | −0.818 | 7, 4, 4 |
| Cs 69 | 4.066 | 11.223 | −1.165 | held |  | 7, 7, 7 |
| Cs 70 | 0.000 | 11.223 | −1.165 | held |  | 7, 7, 7 |
| Cs 71 | 4.066 | 15.457 | 0.000 | held |  | 8, 8, 8 |
| Cs 72 | 0.000 | 15.457 | 0.000 | held |  | 8, 8, 8 |
| Cs 73 | 6.099 | 7.132 | 0.000 | held |  | 6, 6, 6 |
| Cs 74 | 2.033 | 7.132 | 0.000 | held |  | 6, 6, 6 |
| Cs 75 | 4.066 | 3.041 | 1.165 | held |  | 7, 7, 7 |
| Cs 76 | 0.000 | 3.041 | 1.165 | held |  | 7, 7, 7 |
| Cs 77 | 6.086 | 14.647 | 7.007 | 0.830 | −0.818 | 7, 4, 4 |
| Cs 78 | 2.048 | 14.704 | 7.102 | 0.728 | −0.723 | 7, 4, 4 |
| Cs 79 | 6.103 | 2.647 | 8.625 | 0.457 | −0.365 | 8, 4, 4 |
| Cs 80 | 0.012 | 10.542 | 9.077 | 0.178 | +0.087 | 6, 3, 3 |

These are the cut slab's bonds that have an atom within 2 Å of the outermost ones, with the same pairs of atoms after relaxing.

| Bond | Count | Mean and range as cut (Å) | Relaxed (Å) |
| --- | --- | --- | --- |
| Al–As | 8 | 2.470 (2.47) | 2.479 (2.47 to 2.49) |
| Cs–As | 22 | 3.711 (3.46 to 3.93) | 3.537 (3.38 to 3.73) |
| Sn–As | 4 | 2.661 (2.66) | 2.630 (2.63) |

The surface stress f is the face's pull on the crystal along it. VASP printed these stresses for the slab's lowest point and then for the crystal, where a negative one is tension. x and y are those of the coordinates above, in which the surface cell's edges are (8.132, 0.000) and (0.000, 16.651) Å.

```
  Direction    XX          YY          ZZ          XY          YZ          ZX
  in kB      -1.58658     1.53601    -0.19532    -0.00063     0.12623     0.00227

  Direction    XX          YY          ZZ          XY          YZ          ZX
  in kB      -4.26223     0.29396     0.39395     0.00325     0.19039     0.01249
```

With the slab's cell of 4652.4 Å³, and the 2434.5 Å³ that its atoms fill in the crystal, f = −0.01 (σ_slab V_slab − σ_crystal V_crystal)/2A in N/m. So f_xx = −0.01 × (−1.587 × 4652.4 − (−4.262) × 2434.5)/(2 × 135.40) = −0.11 N/m, and likewise f_yy = −0.24 and f_xy = 0.00. Its principal values are −0.24 and −0.11 N/m. A positive value means that the face would shrink, and each is the mean of the slab's two sides.

At point 1, one step from the lowest, the slab's stress was:

```
  Direction    XX          YY          ZZ          XY          YZ          ZX
  in kB      -1.77323     1.30644    -0.97709    -0.00238    -0.27645    -0.00250
```

That step changes a principal value by at most 0.04 N/m.

The error bar of this face's principal stresses, in N/m, is 0.039 for the last step. It leaves out the mesh, the thickness and the held atoms.

By Tersoff and Hamann's rule, an STM's current follows the density of the states between the Fermi level and the bias, at the tip. The tip is set to follow the density that those states have on average 2.5 Å above the outermost atom, or 8 times their largest near 5 Å if that is more. From VASP's partial densities the program returned:

| States | Window on the slab's zero (eV) | Levels in it | Density followed (e/Å³) | Lowest and highest tip (Å) | Corrugation (Å) |
| --- | --- | --- | --- | --- | --- |
| filled | 0.22 to 0.73 | 16 | 1.80e−05 | −1.44 and 3.29 | at least 4.73 |

The tip is kept between −2.0 and 5 Å. An image that rests on few levels depends on the k-mesh. A crystal with a gap would have to be doped, or be a thin film on a conductor, to be imaged.

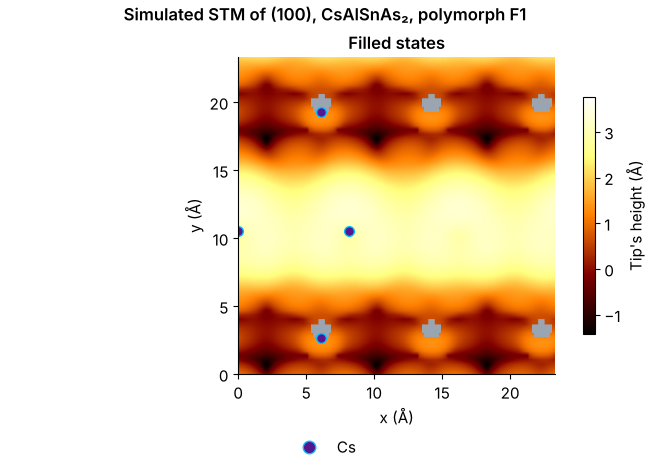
The (100) slab's upper side in a simulated constant-current STM, from its filled states within 0.5 eV of the gap. Heights are from the outermost atom, and the atoms within 1.2 Å of that are marked in the left half. In the grey areas the tip came within 1.5 Å of an atom, or within 0.15 Å of its lowest allowed height, before it reached that current, and gaps of under about 1 Å between such areas are grey too.

#### The (2 0 −1) face

The slab has 80 atoms in 2 repeats of the crystal, and as cut is 18.9 Å thick between its outermost atoms, with 16.4 Å of vacuum. Its surface cell is 8.132 by 16.006 Å at 82.7°, with an area of 129.10 Å², and its k-mesh is 3×2×1. The cut breaks 14 Cs–As bonds and 4 Al–As bonds in each surface cell. For speed the projectors are applied in real space, here and in the crystal's run. The cell is twice the face's smallest, so that a plane of atoms can be shared between the two sides. A symmetry turns one side into the other, so the slab has no dipole. The 30 atoms nearest the middle are held.

The crystal itself is calculated first, in a cell with the same surface vectors and a 3×2×3 mesh, so that errors of the mesh cancel. VASP printed:

```
  FREE ENERGIE OF THE ION-ELECTRON SYSTEM (eV)
  ---------------------------------------------------
  free  energy   TOTEN  =      -708.76352329 eV

  energy  without entropy=     -708.76352329  energy(sigma->0) =     -708.76352329

 POSITION                                       TOTAL-FORCE (eV/Angst)
 -----------------------------------------------------------------------------------
     -0.00000     -0.98469      6.26883        -0.001486     -0.009827      0.002494
      2.03291      6.24901      3.23218         0.000298      0.018436     -0.000295
      4.06580      5.32368      1.18726        -0.000298     -0.018436      0.000295
      0.00000     10.40567      7.57961         0.001486      0.009827     -0.002494
      4.06580     -0.98469      6.26883        -0.001486     -0.009827      0.002494
      6.09871      6.24901      3.23218         0.000298      0.018436     -0.000295
      8.13161      5.32368      1.18726        -0.000298     -0.018436      0.000295
      4.06581     10.40567      7.57961         0.001486      0.009827     -0.002494
      4.06581      0.87253      0.53740         0.000196     -0.004042      0.030776
      4.06580     14.39494      4.95684        -0.000090     -0.012184     -0.011590
      2.03290      6.70833      0.78479        -0.000125      0.025997     -0.012350
      0.00000      8.07628      6.80244         0.000502     -0.012934      0.010916
      2.03291     10.90214      8.89159         0.000090      0.012184      0.011590
     -0.00000      1.34470      7.04599        -0.000502      0.012934     -0.010916
      0.00000      4.86436      3.63465         0.000125     -0.025997      0.012350
      2.03290     10.70016      3.88204        -0.000196      0.004042     -0.030776
      8.13161      0.87253      0.53740         0.000196     -0.004042      0.030776
      8.13161     14.39494      4.95684        -0.000090     -0.012184     -0.011590
      6.09871      6.70833      0.78479        -0.000125      0.025997     -0.012350
      4.06581      8.07628      6.80244         0.000502     -0.012934      0.010916
      6.09871     10.90214      8.89159         0.000090      0.012184      0.011590
      4.06581      1.34470      7.04599        -0.000502      0.012934     -0.010916
      4.06581      4.86436      3.63465         0.000125     -0.025997      0.012350
      6.09871     10.70016      3.88204        -0.000196      0.004042     -0.030776
      4.06581     11.75358      5.27864        -0.000143      0.022326      0.006428
      2.03290     13.54350      8.56979         0.000143     -0.022326     -0.006428
      2.03290      8.29577      5.06830         0.000215      0.001182     -0.013274
      2.03291      1.12521      8.78013        -0.000215     -0.001182      0.013274
      8.13161     11.75358      5.27864        -0.000143      0.022326      0.006428
      6.09871     13.54350      8.56979         0.000143     -0.022326     -0.006428
      6.09871      8.29577      5.06830         0.000215      0.001182     -0.013274
      6.09871      1.12521      8.78013        -0.000215     -0.001182      0.013274
      2.03290     13.72439      2.20972        -0.000000     -0.000000     -0.000000
      4.06581      9.69262      0.85376        -0.000145     -0.009399      0.005817
      2.03290      1.88007      3.56567         0.000145      0.009399     -0.005817
      2.03290      4.71049      6.92422        -0.000000     -0.000000     -0.000000
      6.09871     13.72439      2.20972        -0.000000     -0.000000     -0.000000
      8.13161      9.69262      0.85376        -0.000145     -0.009399      0.005817
      6.09871      1.88007      3.56567         0.000145      0.009399     -0.005817
      6.09871      4.71049      6.92422        -0.000000     -0.000000     -0.000000
 -----------------------------------------------------------------------------------
    total drift:                                0.000045      0.001745     -0.000545
```

Its 40 atoms have −708.7635 eV, or −17.71909 eV each, and its largest force is 0.031 eV/Å. Those leftover forces are taken off the slab's, and the work that they do is added back to its energy, so that only the face moves the atoms.

The slab's point 1:

```
       N       E                     dE             d eps       ncg     rms          rms(c)
DAV:   1    -0.140904564078E+04   -0.14090E+04   -0.24022E+01  5415   0.135E+01    0.927E+00
DAV:   2    -0.140910822794E+04   -0.62587E-01   -0.19861E+00  8250   0.454E+00    0.768E+00
DAV:   3    -0.140905707107E+04    0.51157E-01   -0.22339E-01  8235   0.119E+00    0.645E+00
DAV:   4    -0.140905929316E+04   -0.22221E-02   -0.38944E-01  7350   0.133E+00    0.175E+00
DAV:   5    -0.140906723146E+04   -0.79383E-02   -0.73556E-02  8055   0.712E-01    0.106E+00
DAV:   6    -0.140906439950E+04    0.28320E-02   -0.11641E-02  7680   0.363E-01    0.826E-01
DAV:   7    -0.140906414410E+04    0.25541E-03   -0.38341E-03  7590   0.165E-01    0.484E-01
DAV:   8    -0.140906405779E+04    0.86305E-04   -0.80035E-04  6840   0.138E-01    0.152E-01
DAV:   9    -0.140906403153E+04    0.26257E-04   -0.19836E-04  4575   0.649E-02    0.396E-02
DAV:  10    -0.140906409157E+04   -0.60039E-04   -0.10263E-04  4035   0.665E-02    0.463E-02
DAV:  11    -0.140906422456E+04   -0.13298E-03   -0.78688E-05  3900   0.489E-02    0.313E-02
DAV:  12    -0.140906441477E+04   -0.19022E-03   -0.60933E-05  3735   0.436E-02    0.914E-03
DAV:  13    -0.140906452657E+04   -0.11180E-03   -0.31376E-05  3600   0.400E-02    0.840E-03
DAV:  14    -0.140906470899E+04   -0.18242E-03   -0.59671E-05  3600   0.461E-02    0.614E-03
DAV:  15    -0.140906485993E+04   -0.15094E-03   -0.50273E-05  3630   0.324E-02    0.490E-03
DAV:  16    -0.140906496305E+04   -0.10312E-03   -0.52707E-05  3855   0.361E-02    0.522E-03
DAV:  17    -0.140906500686E+04   -0.43804E-04   -0.16018E-05  3480   0.308E-02    0.296E-03
DAV:  18    -0.140906505760E+04   -0.50749E-04   -0.39588E-05  3690   0.276E-02    0.385E-03
DAV:  19    -0.140906506767E+04   -0.10066E-04   -0.90892E-06  3360   0.296E-02
   1 F= -.14090651E+04 E0= -.14090651E+04  d E =-.130277E-19

  FREE ENERGIE OF THE ION-ELECTRON SYSTEM (eV)
  ---------------------------------------------------
  free  energy   TOTEN  =     -1409.06506767 eV

  energy  without entropy=    -1409.06506767  energy(sigma->0) =    -1409.06506767

 POSITION                                       TOTAL-FORCE (eV/Angst)
 -----------------------------------------------------------------------------------
      2.03431      6.05303      9.66222         0.011970     -0.021958      0.135512
      6.09749      6.03316      9.67198         0.002086     -0.038524      0.110710
      2.03340     14.83282     12.15786        -0.001058     -0.037310     -0.026883
      6.09968     14.83319     12.17504        -0.005691     -0.018276     -0.064744
      8.13490     10.45118     13.55822        -0.028132      0.065782     -0.054085
      4.06254     10.45153     13.55852         0.028790      0.067724     -0.052467
      2.03290      3.17197     16.59653        -0.001421     -0.073030      0.036551
      6.09871      3.17197     16.59653         0.005287     -0.073327      0.042164
      8.13161      4.09730     18.64146         0.002866      0.073972     -0.035221
      4.06581      4.09730     18.64146        -0.003841      0.074269     -0.040834
      8.13488     12.69384     21.67947        -0.028618     -0.070474      0.054931
      4.06252     12.69419     21.67977         0.029277     -0.068848      0.054445
      6.09773      8.31218     23.06295         0.006297      0.018525      0.066530
      2.03240      8.31255     23.08013         0.001432      0.033303      0.030141
      8.13021      1.21624     25.57577        -0.007034      0.024682     -0.138425
      4.06702      1.23610     25.56601         0.002686      0.037736     -0.111398
      8.13670      4.80024      9.59610        -0.010398     -0.025709     -0.126755
      4.06181      4.79427      9.58930        -0.002415     -0.020210     -0.125169
      2.03320     10.73912      9.79553         0.000771     -0.111341     -0.109186
      6.09979     10.63589      9.89264         0.001370     -0.039710     -0.125859
      4.07023     14.35434     10.78787         0.000421      0.026719      0.044260
      8.12829     14.35596     10.78744         0.011299      0.019741      0.041590
      8.15842      8.11237     12.83645         0.011093     -0.104454     -0.036711
      4.03941      8.11261     12.83861        -0.004760     -0.111600     -0.031404
      8.13152      1.30049     13.02892         0.000290     -0.033647     -0.019675
      4.06588      1.30453     13.03253         0.000028     -0.030588     -0.028767
      2.03290     10.90214     14.87188         0.000336      0.125239      0.153736
      6.09871     10.90214     14.87188         0.002583      0.097465      0.101753
      4.06581     14.59692     15.94668        -0.007004      0.039645      0.009035
      8.13161     14.59692     15.94668         0.000919      0.041976      0.010472
      8.13161      4.55662     16.19407        -0.005617      0.026361      0.139119
      4.06581      4.55662     16.19407        -0.004103      0.022369      0.137398
      6.09871      2.71265     19.04392         0.000200     -0.024376     -0.139402
      2.03290      2.71265     19.04392         0.001731     -0.028364     -0.141140
      8.13161      8.54845     19.29131         0.000946     -0.041716     -0.008436
      4.06580      8.54845     19.29131        -0.006971     -0.044009     -0.009891
      2.03290     12.24323     20.36611         0.005987     -0.120243     -0.151528
      6.09871     12.24323     20.36611         0.003732     -0.092519     -0.099452
      6.09864      5.96473     22.20546        -0.000158      0.032611      0.025727
      2.03299      5.96878     22.20907        -0.000009      0.038675      0.022327
      8.15801     15.03276     22.39938         0.005242      0.105442      0.040246
      4.03900     15.03301     22.40154        -0.005731      0.108277      0.036094
      8.12719      8.79103     24.45012        -0.001708     -0.026052     -0.044455
      4.06912      8.78941     24.45055        -0.007867     -0.022572     -0.043638
      2.03260     12.40625     25.44246        -0.001594      0.112346      0.108211
      6.09763     12.50948     25.34535         0.004659      0.040327      0.121171
      6.10271      2.47500     25.64869        -0.004870      0.024123      0.121724
      2.02781      2.46903     25.64189         0.007278      0.025923      0.125413
      2.03389      8.37014     11.06179         0.000133      0.183384      0.014319
      6.09803      8.29551     11.14489         0.001532      0.185150      0.019948
      4.04449     11.73149     11.22121         0.019472      0.007341      0.064182
      8.15461     11.73288     11.22190        -0.021860      0.004853      0.061162
      2.03290     13.54350     14.55007        -0.000543     -0.005606     -0.260805
      6.09871     13.54350     14.55007        -0.000372     -0.032029     -0.211418
      2.03290      1.12521     14.76042        -0.001206     -0.098704      0.011328
      6.09871      1.12521     14.76042         0.001070     -0.108745      0.014339
      8.13161      6.14406     20.47757         0.001013      0.098663     -0.011787
      4.06580      6.14406     20.47757        -0.001255      0.108522     -0.015009
      2.03290      9.60187     20.68792        -0.001051      0.005065      0.259727
      6.09871      9.60187     20.68792        -0.001243      0.031537      0.210367
      8.15293     11.41388     24.01679        -0.019426     -0.008116     -0.063325
      4.04281     11.41249     24.01609         0.020375     -0.005399     -0.060405
      2.03192     14.77523     24.17620        -0.001106     -0.183821     -0.014466
      6.09939     14.84986     24.09310        -0.001816     -0.185153     -0.019842
      6.10106     13.38778      7.97371        -0.001419     -0.045528      0.050745
      2.02293      1.92362      9.95930        -0.001552      0.013069      0.025967
      6.11031      1.92648      9.95342         0.000448      0.010498      0.026115
      2.02917      4.76701     13.11140         0.003226     -0.013736     -0.032520
      6.09571      4.74781     13.11627         0.000099     -0.014153     -0.026948
      2.03290      7.54091     16.26304        -0.000462      0.069289      0.027752
      6.09871      7.54091     16.26304        -0.000206      0.071837      0.020767
      8.13161     11.57269     17.61900        -0.000306      0.000033     -0.000232
      4.06581     11.57269     17.61900         0.000266     -0.000251     -0.000185
      2.03290     15.60446     18.97495        -0.000779     -0.069375     -0.027761
      6.09871     15.60446     18.97495        -0.001029     -0.071974     -0.020822
      8.13535      2.50226     22.12659        -0.003929      0.013080      0.032004
      4.06881      2.52145     22.12172        -0.000418      0.013545      0.026562
      8.14159      5.34565     25.27869         0.001388     -0.013672     -0.025908
      4.05420      5.34279     25.28457        -0.000710     -0.009560     -0.026619
      6.09636      9.75759     27.26428         0.001085      0.045579     -0.050965
 -----------------------------------------------------------------------------------
    total drift:                                0.019017      0.010828      0.015350
```

The slab's point 2, which is its lowest:

```
       N       E                     dE             d eps       ncg     rms          rms(c)
DAV:   1    -0.140680071435E+04   -0.14068E+04   -0.21466E+02  5640   0.257E+01    0.654E+00
DAV:   2    -0.140903088869E+04   -0.22302E+01   -0.22955E+01  7335   0.145E+01    0.109E+00
DAV:   3    -0.140912214453E+04   -0.91256E-01   -0.10707E+00  7785   0.317E+00    0.126E+00
DAV:   4    -0.140912902992E+04   -0.68854E-02   -0.12306E-01  7755   0.102E+00    0.115E+00
DAV:   5    -0.140912058478E+04    0.84451E-02   -0.29257E-02  7215   0.508E-01    0.660E-01
DAV:   6    -0.140911685392E+04    0.37309E-02   -0.23340E-02  7380   0.322E-01    0.167E-01
DAV:   7    -0.140911738762E+04   -0.53370E-03   -0.49728E-03  7230   0.210E-01    0.153E-01
DAV:   8    -0.140911731794E+04    0.69683E-04   -0.48473E-04  6060   0.770E-02    0.112E-01
DAV:   9    -0.140911731082E+04    0.71175E-05   -0.39625E-04  6075   0.631E-02    0.467E-02
DAV:  10    -0.140911725382E+04    0.57000E-04   -0.18092E-04  5145   0.485E-02    0.249E-02
DAV:  11    -0.140911748126E+04   -0.22744E-03   -0.88990E-05  4110   0.336E-02    0.166E-02
DAV:  12    -0.140911782721E+04   -0.34595E-03   -0.97614E-05  3960   0.359E-02    0.122E-02
DAV:  13    -0.140911801331E+04   -0.18610E-03   -0.46276E-05  3705   0.307E-02    0.831E-03
DAV:  14    -0.140911856223E+04   -0.54892E-03   -0.31888E-04  3900   0.328E-02    0.765E-03
DAV:  15    -0.140911868155E+04   -0.11932E-03   -0.57122E-05  3660   0.276E-02    0.662E-03
DAV:  16    -0.140911881436E+04   -0.13281E-03   -0.26224E-05  3630   0.223E-02    0.430E-03
DAV:  17    -0.140911894149E+04   -0.12713E-03   -0.39427E-05  3600   0.249E-02    0.356E-03
DAV:  18    -0.140911899715E+04   -0.55656E-04   -0.16563E-05  3510   0.199E-02    0.297E-03
DAV:  19    -0.140911905905E+04   -0.61908E-04   -0.19121E-05  3585   0.231E-02    0.190E-03
DAV:  20    -0.140911910638E+04   -0.47322E-04   -0.21036E-05  3570   0.174E-02    0.201E-03
DAV:  21    -0.140911912177E+04   -0.15397E-04   -0.45871E-06  3285   0.181E-02
   1 F= -.14091191E+04 E0= -.14091191E+04  d E =-.600000E-20

  FREE ENERGIE OF THE ION-ELECTRON SYSTEM (eV)
  ---------------------------------------------------
  free  energy   TOTEN  =     -1409.11912177 eV

  energy  without entropy=    -1409.11912177  energy(sigma->0) =    -1409.11912177

 POSITION                                       TOTAL-FORCE (eV/Angst)
 -----------------------------------------------------------------------------------
      2.03566      6.05373      9.68491         0.003155      0.010352     -0.014441
      6.09778      6.03349      9.68780         0.001962      0.007514     -0.011557
      2.03460     14.81681     12.15673        -0.001737     -0.008440      0.001415
      6.10087     14.81938     12.16655        -0.000564     -0.006137      0.004296
      8.13158     10.45219     13.54989         0.004235     -0.001137      0.007209
      4.06577     10.45295     13.55053         0.002064     -0.001983      0.006391
      2.03290      3.17197     16.59653        -0.001192     -0.064006      0.030690
      6.09871      3.17197     16.59653         0.004782     -0.064734      0.035831
      8.13161      4.09730     18.64146         0.002668      0.064721     -0.029145
      4.06581      4.09730     18.64146        -0.003307      0.065448     -0.034287
      8.13165     12.69242     21.68746        -0.001264      0.003848     -0.003624
      4.06584     12.69319     21.68810        -0.002767      0.002250     -0.005922
      6.09655      8.32599     23.07144         0.001201      0.008637     -0.005667
      2.03121      8.32856     23.08126         0.002074      0.011198     -0.002390
      8.12886      1.21554     25.55308         0.000620     -0.004551      0.016026
      4.06673      1.23578     25.55019         0.000786     -0.007530      0.010422
      8.13670      4.81392      9.48805        -0.003218     -0.031065     -0.007656
      4.06273      4.80736      9.48453        -0.004238     -0.031330     -0.006044
      2.03426     10.71178      9.76960         0.002991      0.007631     -0.011703
      6.09934     10.61425      9.85875         0.002775      0.010612     -0.014146
      4.06929     14.34806     10.79305         0.000715     -0.013481     -0.010832
      8.13268     14.34756     10.79221        -0.000994     -0.010540     -0.010479
      8.15898      8.10187     12.83885         0.001878     -0.007338      0.017318
      4.04120      8.10231     12.84154         0.002737     -0.008891      0.017544
      8.13177      1.28353     13.02589         0.002131      0.009320     -0.007804
      4.06616      1.28840     13.02764         0.000400      0.009738     -0.004973
      2.03290     10.90214     14.87188        -0.000876      0.126528      0.080868
      6.09871     10.90214     14.87188         0.003711      0.101014      0.067059
      4.06581     14.59692     15.94668        -0.006516      0.040165      0.011241
      8.13161     14.59692     15.94668         0.001704      0.042325      0.012239
      8.13161      4.55662     16.19407        -0.004276      0.024914      0.121005
      4.06581      4.55662     16.19407        -0.003473      0.021283      0.120163
      6.09871      2.71265     19.04392        -0.000414     -0.023501     -0.121966
      2.03290      2.71265     19.04392         0.000419     -0.027113     -0.122831
      8.13161      8.54845     19.29131         0.000511     -0.042482     -0.010505
      4.06580      8.54845     19.29131        -0.007729     -0.044608     -0.011484
      2.03290     12.24323     20.36611         0.007178     -0.121794     -0.078432
      6.09871     12.24323     20.36611         0.002625     -0.096257     -0.064625
      6.09836      5.98087     22.21035         0.002152     -0.007701      0.004355
      2.03275      5.98574     22.21210        -0.000985     -0.011828      0.001347
      8.15622     15.04306     22.39645        -0.002045      0.011511     -0.016744
      4.03844     15.04350     22.39914         0.002019      0.008696     -0.014651
      8.12812      8.79731     24.44494         0.001186      0.009782      0.011500
      4.06474      8.79781     24.44578         0.001932      0.006859      0.007207
      2.03155     12.43360     25.46839         0.000944     -0.013183      0.012872
      6.09808     12.53112     25.37924         0.001003     -0.012807      0.012608
      6.10179      2.46190     25.75346        -0.005425      0.032721      0.007131
      2.02781      2.45535     25.74994        -0.001560      0.032702      0.010872
      2.03525      8.37987     11.07503        -0.000381     -0.010602     -0.020952
      6.09902      8.30780     11.15389        -0.001087     -0.016874     -0.018669
      4.04699     11.71509     11.20512         0.000441      0.026517     -0.006908
      8.15282     11.71470     11.20479        -0.001866      0.024619     -0.007699
      2.03290     13.54350     14.55007        -0.000133     -0.024756     -0.230813
      6.09871     13.54350     14.55007         0.000387     -0.027546     -0.216022
      2.03290      1.12521     14.76042         0.004299     -0.127508     -0.011383
      6.09871      1.12521     14.76042        -0.001781     -0.136138     -0.008205
      8.13161      6.14406     20.47757        -0.004293      0.127073      0.010949
      4.06580      6.14406     20.47757         0.001823      0.135701      0.007778
      2.03290      9.60187     20.68792        -0.001479      0.024145      0.229939
      6.09871      9.60187     20.68792        -0.001988      0.026954      0.215147
      8.15043     11.43028     24.03287        -0.000166     -0.026691      0.006964
      4.04460     11.43067     24.03320         0.000785     -0.025396      0.007294
      2.03056     14.76550     24.16296        -0.001332      0.009373      0.019659
      6.09840     14.83758     24.08410        -0.000188      0.017559      0.017811
      6.09991     13.37468      7.99669         0.000098      0.004395     -0.003718
      2.02111      1.93913      9.96770         0.002635      0.001420      0.002018
      6.11107      1.93889      9.96332        -0.001518      0.002056      0.001737
      2.03345      4.74524     13.08838        -0.000202     -0.000134      0.010176
      6.09845      4.72913     13.09458        -0.000043     -0.001105      0.008569
      2.03290      7.54091     16.26304        -0.000529      0.068311      0.021032
      6.09871      7.54091     16.26304        -0.000161      0.070431      0.015277
      8.13161     11.57269     17.61900        -0.000057     -0.000121     -0.000118
      4.06581     11.57269     17.61900         0.000036     -0.000325     -0.000076
      2.03290     15.60446     18.97495        -0.000672     -0.068663     -0.020871
      6.09871     15.60446     18.97495        -0.001053     -0.070769     -0.015082
      8.13106      2.52402     22.14961        -0.000396      0.000339     -0.010216
      4.06606      2.54014     22.14341        -0.000042      0.000429     -0.009179
      8.14340      5.33014     25.27029        -0.002213     -0.002063     -0.002243
      4.05345      5.33038     25.27467         0.001653     -0.002933     -0.001587
      6.09751      9.77069     27.24130        -0.000556     -0.005033      0.003689
 -----------------------------------------------------------------------------------
    total drift:                                0.017863      0.019964      0.006810
```

The whole job in r²SCAN+rVV10, with the crystal's run, took 70 minutes on a machine with 60 CPU cores. For each point the relaxation's driver returned the following. Its force is the largest on a free atom, after the crystal's are taken off.

| Point | Energy (eV) | Work added back (eV) | Largest force (eV/Å) | Surface energy (J/m²) | Expected further fall (J/m²) | Electronic cycles |
| --- | --- | --- | --- | --- | --- | --- |
| 1 | −1409.0651 | −0.0030 | 0.187 | 0.5249 | 0.0035 | 19 |
| 2 | −1409.1191 | −0.0074 | 0.024 | 0.5213 | 0.0002 | 21 |

At the lowest point, γ = (E_slab + W − N e_crystal)/2A = (−1409.1191 + (−0.0074) − 80 × (−17.71909))/(2 × 129.10) = 0.03254 eV/Å², or 0.521 J/m². PET-MAD gave 0.534. The largest force on a held atom is 0.23 eV/Å. The relaxation ends here, since the forces on free atoms are under 0.04 eV/Å.

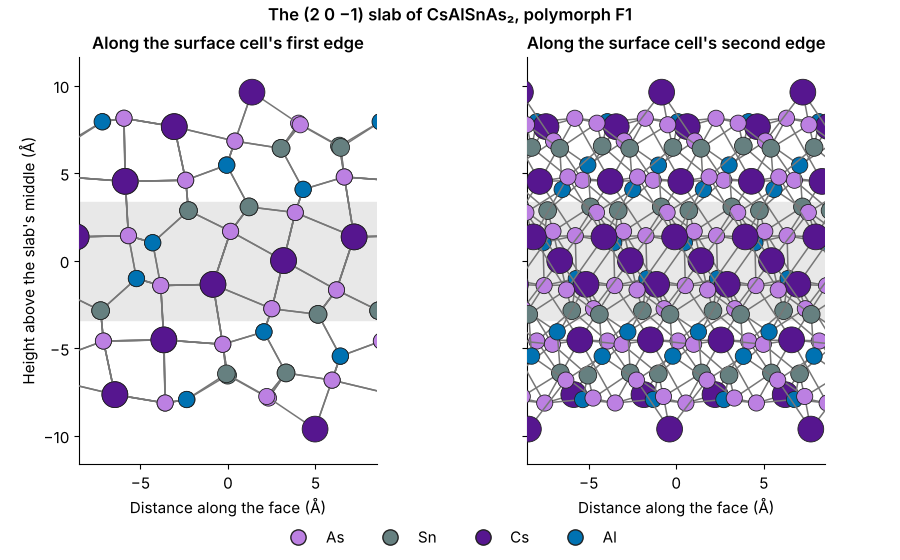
The (2 0 −1) slab at its lowest point in DFT, seen edge on from two directions, with vacuum above and below. The grey band spans the atoms that were held where the crystal has them.

To test the thickness, the same cut is relaxed in PET-MAD with more repeats and a deeper skin of free atoms, in the cut's own symmetry. It returned:

| Atoms | Thickness (Å) | Energy (eV) | Crystal's energy per atom (eV) | γ (J/m²) |
| --- | --- | --- | --- | --- |
| 80 | 18.86 | −357.7326 | −4.579269 | 0.5342 |
| 120 | 28.29 | −540.9809 | −4.579269 | 0.5294 |

Once relaxed it has Cs outermost. The atom that moved most is Al 16, by 0.52 Å. The atoms are numbered in the order of VASP's output. In the table x and y lie in the face and z is the height above the slab's middle, all in Å. The move is from the atom's place in the crystal, and a positive outward move is away from the middle. Neighbours are counted out to the bonds' cutoffs.

| Atom | x | y | z | Move | Outward | Neighbours in the crystal, as cut and relaxed |
| --- | --- | --- | --- | --- | --- | --- |
| Al 1 | 2.036 | 6.054 | −7.934 | 0.511 | −0.472 | 4, 3, 3 |
| Al 2 | 6.098 | 6.033 | −7.931 | 0.522 | −0.475 | 4, 3, 3 |
| Al 3 | 2.035 | 14.817 | −5.462 | 0.119 | +0.092 | 4, 4, 4 |
| Al 4 | 6.101 | 14.819 | −5.452 | 0.110 | +0.083 | 4, 4, 4 |
| Al 5 | 8.132 | 10.452 | −4.069 | 0.048 | +0.010 | 4, 4, 4 |
| Al 6 | 4.066 | 10.453 | −4.068 | 0.048 | +0.009 | 4, 4, 4 |
| Al 7 | 2.033 | 3.172 | −1.022 | held |  | 4, 4, 4 |
| Al 8 | 6.099 | 3.172 | −1.022 | held |  | 4, 4, 4 |
| Al 9 | 8.132 | 4.097 | 1.022 | held |  | 4, 4, 4 |
| Al 10 | 4.066 | 4.097 | 1.022 | held |  | 4, 4, 4 |
| Al 11 | 8.132 | 12.692 | 4.068 | 0.048 | +0.009 | 4, 4, 4 |
| Al 12 | 4.066 | 12.693 | 4.069 | 0.048 | +0.010 | 4, 4, 4 |
| Al 13 | 6.097 | 8.326 | 5.452 | 0.110 | +0.083 | 4, 4, 4 |
| Al 14 | 2.031 | 8.329 | 5.462 | 0.119 | +0.092 | 4, 4, 4 |
| Al 15 | 8.129 | 1.216 | 7.934 | 0.511 | −0.472 | 4, 3, 3 |
| Al 16 | 4.067 | 1.236 | 7.931 | 0.522 | −0.475 | 4, 3, 3 |
| As 17 | 8.137 | 4.814 | −8.131 | 0.137 | +0.127 | 7, 6, 6 |
| As 18 | 4.063 | 4.807 | −8.134 | 0.142 | +0.130 | 7, 6, 6 |
| As 19 | 2.034 | 10.712 | −7.849 | 0.093 | +0.093 | 6, 3, 3 |
| As 20 | 6.099 | 10.614 | −7.760 | 0.086 | +0.004 | 6, 4, 4 |
| As 21 | 4.069 | 14.348 | −6.826 | 0.152 | +0.144 | 6, 5, 5 |
| As 22 | 8.133 | 14.348 | −6.827 | 0.152 | +0.145 | 6, 5, 5 |
| As 23 | 8.159 | 8.102 | −4.780 | 0.067 | −0.056 | 7, 7, 7 |
| As 24 | 4.041 | 8.102 | −4.777 | 0.069 | −0.059 | 7, 7, 7 |
| As 25 | 8.132 | 1.284 | −4.593 | 0.061 | 0.000 | 7, 7, 7 |
| As 26 | 4.066 | 1.288 | −4.591 | 0.056 | −0.001 | 7, 7, 7 |
| As 27 | 2.033 | 10.902 | −2.747 | held |  | 6, 6, 6 |
| As 28 | 6.099 | 10.902 | −2.747 | held |  | 6, 6, 6 |
| As 29 | 4.066 | 14.597 | −1.672 | held |  | 6, 6, 6 |
| As 30 | 8.132 | 14.597 | −1.672 | held |  | 6, 6, 6 |
| As 31 | 8.132 | 4.557 | −1.425 | held |  | 7, 7, 7 |
| As 32 | 4.066 | 4.557 | −1.425 | held |  | 7, 7, 7 |
| As 33 | 6.099 | 2.713 | 1.425 | held |  | 7, 7, 7 |
| As 34 | 2.033 | 2.713 | 1.425 | held |  | 7, 7, 7 |
| As 35 | 8.132 | 8.548 | 1.672 | held |  | 6, 6, 6 |
| As 36 | 4.066 | 8.548 | 1.672 | held |  | 6, 6, 6 |
| As 37 | 2.033 | 12.243 | 2.747 | held |  | 6, 6, 6 |
| As 38 | 6.099 | 12.243 | 2.747 | held |  | 6, 6, 6 |
| As 39 | 6.098 | 5.981 | 4.591 | 0.056 | −0.001 | 7, 7, 7 |
| As 40 | 2.033 | 5.986 | 4.593 | 0.061 | 0.000 | 7, 7, 7 |
| As 41 | 8.156 | 15.043 | 4.777 | 0.069 | −0.059 | 7, 7, 7 |
| As 42 | 4.038 | 15.043 | 4.780 | 0.067 | −0.056 | 7, 7, 7 |
| As 43 | 8.128 | 8.797 | 6.826 | 0.152 | +0.144 | 6, 5, 5 |
| As 44 | 4.065 | 8.798 | 6.827 | 0.152 | +0.145 | 6, 5, 5 |
| As 45 | 2.032 | 12.434 | 7.849 | 0.093 | +0.093 | 6, 3, 3 |
| As 46 | 6.098 | 12.531 | 7.760 | 0.086 | +0.004 | 6, 4, 4 |
| As 47 | 6.102 | 2.462 | 8.134 | 0.142 | +0.130 | 7, 6, 6 |
| As 48 | 2.028 | 2.455 | 8.131 | 0.137 | +0.127 | 7, 6, 6 |
| Sn 49 | 2.035 | 8.380 | −6.544 | 0.088 | −0.026 | 4, 4, 4 |
| Sn 50 | 6.099 | 8.308 | −6.465 | 0.106 | −0.105 | 4, 4, 4 |
| Sn 51 | 4.047 | 11.715 | −6.414 | 0.069 | +0.054 | 4, 4, 4 |
| Sn 52 | 8.153 | 11.715 | −6.414 | 0.070 | +0.054 | 4, 4, 4 |
| Sn 53 | 2.033 | 13.543 | −3.069 | held |  | 4, 4, 4 |
| Sn 54 | 6.099 | 13.543 | −3.069 | held |  | 4, 4, 4 |
| Sn 55 | 2.033 | 1.125 | −2.859 | held |  | 4, 4, 4 |
| Sn 56 | 6.099 | 1.125 | −2.859 | held |  | 4, 4, 4 |
| Sn 57 | 8.132 | 6.144 | 2.859 | held |  | 4, 4, 4 |
| Sn 58 | 4.066 | 6.144 | 2.859 | held |  | 4, 4, 4 |
| Sn 59 | 2.033 | 9.602 | 3.069 | held |  | 4, 4, 4 |
| Sn 60 | 6.099 | 9.602 | 3.069 | held |  | 4, 4, 4 |
| Sn 61 | 8.150 | 11.430 | 6.414 | 0.069 | +0.054 | 4, 4, 4 |
| Sn 62 | 4.045 | 11.431 | 6.414 | 0.070 | +0.054 | 4, 4, 4 |
| Sn 63 | 2.031 | 14.765 | 6.544 | 0.088 | −0.026 | 4, 4, 4 |
| Sn 64 | 6.098 | 14.838 | 6.465 | 0.106 | −0.105 | 4, 4, 4 |
| Cs 65 | 6.100 | 13.375 | −9.622 | 0.400 | +0.193 | 6, 3, 3 |
| Cs 66 | 2.021 | 1.939 | −7.651 | 0.426 | −0.422 | 7, 5, 5 |
| Cs 67 | 6.111 | 1.939 | −7.656 | 0.422 | −0.417 | 7, 5, 5 |
| Cs 68 | 2.033 | 4.745 | −4.531 | 0.187 | −0.184 | 8, 8, 8 |
| Cs 69 | 6.098 | 4.729 | −4.524 | 0.191 | −0.190 | 8, 8, 8 |
| Cs 70 | 2.033 | 7.541 | −1.356 | held |  | 7, 7, 7 |
| Cs 71 | 6.099 | 7.541 | −1.356 | held |  | 7, 7, 7 |
| Cs 72 | 8.132 | 11.573 | 0.000 | held |  | 6, 6, 6 |
| Cs 73 | 4.066 | 11.573 | 0.000 | held |  | 6, 6, 6 |
| Cs 74 | 2.033 | 15.604 | 1.356 | held |  | 7, 7, 7 |
| Cs 75 | 6.099 | 15.604 | 1.356 | held |  | 7, 7, 7 |
| Cs 76 | 8.131 | 2.524 | 4.531 | 0.187 | −0.184 | 8, 8, 8 |
| Cs 77 | 4.066 | 2.540 | 4.524 | 0.191 | −0.190 | 8, 8, 8 |
| Cs 78 | 8.143 | 5.330 | 7.651 | 0.426 | −0.422 | 7, 5, 5 |
| Cs 79 | 4.053 | 5.330 | 7.656 | 0.422 | −0.417 | 7, 5, 5 |
| Cs 80 | 6.098 | 9.771 | 9.622 | 0.400 | +0.193 | 6, 3, 3 |

These are the cut slab's bonds that have an atom within 2 Å of the outermost ones, with the same pairs of atoms after relaxing.

| Bond | Count | Mean and range as cut (Å) | Relaxed (Å) |
| --- | --- | --- | --- |
| Al–As | 8 | 2.492 (2.49) | 2.386 (2.38 to 2.39) |
| Cs–As | 34 | 3.758 (3.46 to 4.07) | 3.725 (3.33 to 4.15) |
| Sn–As | 12 | 2.682 (2.68) | 2.672 (2.65 to 2.69) |
| Al–Sn | 4 | 2.750 (2.75) | 2.708 (2.71) |

The surface stress f is the face's pull on the crystal along it. VASP printed these stresses for the slab's lowest point and then for the crystal, where a negative one is tension. x and y are those of the coordinates above, in which the surface cell's edges are (8.132, 0.000) and (2.033, 15.876) Å.

```
  Direction    XX          YY          ZZ          XY          YZ          ZX
  in kB      -5.42698    -1.34174     0.48293     0.00558     0.19211     0.02235

  Direction    XX          YY          ZZ          XY          YZ          ZX
  in kB      -4.30088     0.16415     0.53225    -0.00133    -0.00480    -0.00999
```

With the slab's cell of 4549.2 Å³, and the 2434.5 Å³ that its atoms fill in the crystal, f = −0.01 (σ_slab V_slab − σ_crystal V_crystal)/2A in N/m. So f_xx = −0.01 × (−5.427 × 4549.2 − (−4.301) × 2434.5)/(2 × 129.10) = 0.55 N/m, and likewise f_yy = 0.25 and f_xy = 0.00. Its principal values are 0.25 and 0.55 N/m. A positive value means that the face would shrink, and each is the mean of the slab's two sides.

At point 1, one step from the lowest, the slab's stress was:

```
  Direction    XX          YY          ZZ          XY          YZ          ZX
  in kB      -5.18519    -1.10780     0.49698     0.00767     0.44369     0.00482
```

That step changes a principal value by at most 0.04 N/m.

The error bar of this face's principal stresses, in N/m, is 0.043 for the last step. It leaves out the mesh, the thickness and the held atoms.

By Tersoff and Hamann's rule, an STM's current follows the density of the states between the Fermi level and the bias, at the tip. The tip is set to follow the density that those states have on average 2.5 Å above the outermost atom, or 8 times their largest near 5 Å if that is more. From VASP's partial densities the program returned:

| States | Window on the slab's zero (eV) | Levels in it | Density followed (e/Å³) | Lowest and highest tip (Å) | Corrugation (Å) |
| --- | --- | --- | --- | --- | --- |
| filled | −0.42 to 0.09 | 23 | 1.20e−05 | 0.59 and 3.11 | 2.52 |
| empty | 1.19 to 1.70 | 14 | 4.53e−05 | −0.31 and 3.41 | at least 3.72 |

The tip is kept between −2.0 and 5 Å. An image that rests on few levels depends on the k-mesh. A crystal with a gap would have to be doped, or be a thin film on a conductor, to be imaged.

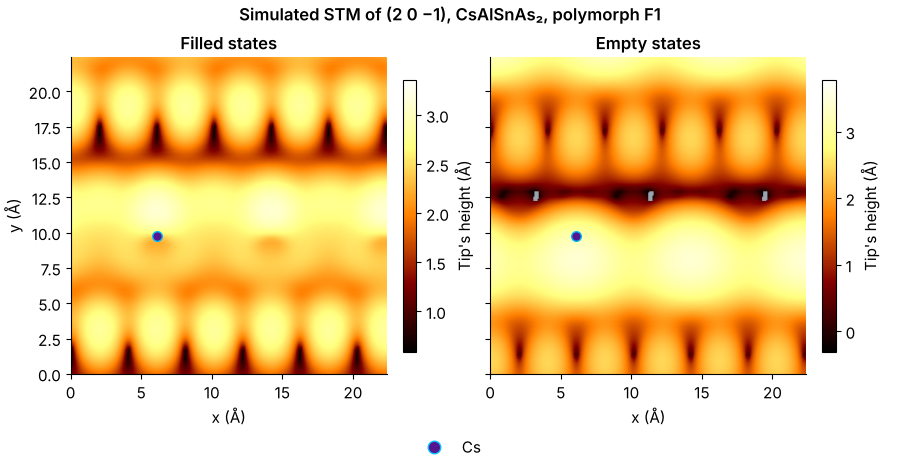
The (2 0 −1) slab's upper side in a simulated constant-current STM, from its filled and empty states within 0.5 eV of the gap. Heights are from the outermost atom, and the atoms within 1.2 Å of that are marked in the left half. In the grey areas the tip came within 1.5 Å of an atom, or within 0.15 Å of its lowest allowed height, before it reached that current, and gaps of under about 1 Å between such areas are grey too.

#### The (001) face

The slab has 20 atoms in 1 repeat of the crystal, and as cut is 13.1 Å thick between its outermost atoms, with 16.4 Å of vacuum. Its surface cell is 4.066 by 9.883 Å at 101.9°, with an area of 39.32 Å², and its k-mesh is 6×3×1. The cut breaks 1 Al–Sn bond and 4 Cs–As bonds in each surface cell. Its two sides differ, so a dipole correction is applied, and the energy is the mean of the two. The 6 atoms nearest the middle are held.

The crystal itself is calculated first, in a cell with the same surface vectors and a 6×3×2 mesh, so that errors of the mesh cancel. VASP printed:

```
  FREE ENERGIE OF THE ION-ELECTRON SYSTEM (eV)
  ---------------------------------------------------
  free  energy   TOTEN  =      -354.37673926 eV

  energy  without entropy=     -354.37673926  energy(sigma->0) =     -354.37673926

 POSITION                                       TOTAL-FORCE (eV/Angst)
 -----------------------------------------------------------------------------------
     -0.00000      7.22988      3.81772         0.000000      0.004591      0.009340
      0.00000      6.19212     12.91912         0.000000     -0.005442     -0.017734
     -2.03290      4.40432     14.27621        -0.000000      0.005442      0.017734
     -2.03290      9.50580      7.89941         0.000000     -0.004591     -0.009340
      0.00000      1.22890      3.28219         0.000000      0.029399     -0.002614
      2.03290      6.06123      4.59364         0.000000     -0.006671      0.015773
      0.00000      3.70388     13.01581        -0.000000     -0.019517     -0.021017
     -2.03290      9.26636     10.34333         0.000000      0.011942      0.008298
      0.00000     10.67445      7.12349        -0.000000      0.006671     -0.015773
     -0.00000      7.46932      1.37381         0.000000     -0.011942     -0.008298
     -2.03290      6.89256     14.17952        -0.000000      0.019517      0.021017
     -0.00000      5.83538      8.43494        -0.000000     -0.029399      0.002614
     -2.03290      6.96262      7.09721         0.000000      0.003628     -0.023475
      0.00000      9.77306      4.61992        -0.000000     -0.003628      0.023475
     -0.00000      7.52685     10.51515        -0.000000     -0.012745      0.001874
     -2.03290      9.20883      1.20198         0.000000      0.012745     -0.001874
     -0.00000      3.53214      5.85857         0.000000     -0.000000     -0.000000
      2.03290      3.10717     10.09097         0.000000      0.007903      0.007682
      2.03290      3.95712      1.62616        -0.000000     -0.007903     -0.007682
     -0.00000     10.13391     13.59767         0.000000     -0.000000     -0.000000
 -----------------------------------------------------------------------------------
    total drift:                               -0.002475     -0.001125      0.006228
```

Its 20 atoms have −354.3767 eV, or −17.71884 eV each, and its largest force is 0.030 eV/Å. Those leftover forces are taken off the slab's, and the work that they do is added back to its energy, so that only the face moves the atoms.

The slab's point 1:

```
       N       E                     dE             d eps       ncg     rms          rms(c)
DAV:   1    -0.457665337909E+03   -0.45767E+03   -0.53672E+01  4120   0.448E+01    0.360E+01
DAV:   2    -0.428513450436E+03    0.29152E+02   -0.94387E+02  4440   0.838E+01    0.294E+01
DAV:   3    -0.345485230474E+03    0.83028E+02   -0.23231E+02  4168   0.849E+01    0.102E+01
DAV:   4    -0.352652807134E+03   -0.71676E+01   -0.68002E+01  4336   0.265E+01    0.786E+00
DAV:   5    -0.352678851530E+03   -0.26044E-01   -0.33354E+00  4384   0.883E+00    0.744E+00
DAV:   6    -0.352237051022E+03    0.44180E+00   -0.47553E-01  4288   0.392E+00    0.550E+00
DAV:   7    -0.351858262920E+03    0.37879E+00   -0.94248E-01  3952   0.342E+00    0.278E+00
DAV:   8    -0.351758001895E+03    0.10026E+00   -0.31286E-01  4416   0.228E+00    0.178E+00
DAV:   9    -0.351741419797E+03    0.16582E-01   -0.82265E-02  4288   0.137E+00    0.153E+00
DAV:  10    -0.351748253071E+03   -0.68333E-02   -0.19567E-01  4264   0.271E+00    0.115E+00
DAV:  11    -0.351734356287E+03    0.13897E-01   -0.76750E-02  4096   0.990E-01    0.615E-01
DAV:  12    -0.351723521602E+03    0.10835E-01   -0.21527E-02  4328   0.902E-01    0.439E-01
DAV:  13    -0.351722723857E+03    0.79775E-03   -0.11096E-02  4256   0.603E-01    0.323E-01
DAV:  14    -0.351717536243E+03    0.51876E-02   -0.42117E-03  4368   0.380E-01    0.188E-01
DAV:  15    -0.351717863043E+03   -0.32680E-03   -0.34806E-03  4496   0.224E-01    0.149E-01
DAV:  16    -0.351718254568E+03   -0.39152E-03   -0.72953E-04  3048   0.108E-01    0.145E-01
DAV:  17    -0.351718428603E+03   -0.17403E-03   -0.30987E-04  3432   0.996E-02    0.155E-01
DAV:  18    -0.351719577529E+03   -0.11489E-02   -0.13393E-03  3616   0.215E-01    0.106E-01
DAV:  19    -0.351720615762E+03   -0.10382E-02   -0.17942E-03  3752   0.170E-01    0.135E-01
DAV:  20    -0.351720452744E+03    0.16302E-03   -0.22303E-04  3488   0.105E-01    0.100E-01
DAV:  21    -0.351720583989E+03   -0.13125E-03   -0.13592E-04  3192   0.538E-02    0.750E-02
DAV:  22    -0.351720802799E+03   -0.21881E-03   -0.34053E-04  3704   0.931E-02    0.233E-02
DAV:  23    -0.351721197335E+03   -0.39454E-03   -0.33907E-04  3280   0.721E-02    0.476E-02
DAV:  24    -0.351721496747E+03   -0.29941E-03   -0.94522E-05  2944   0.529E-02    0.427E-02
DAV:  25    -0.351722274988E+03   -0.77824E-03   -0.22568E-04  2600   0.439E-02    0.325E-02
DAV:  26    -0.351722574652E+03   -0.29966E-03   -0.14845E-04  3048   0.509E-02    0.216E-02
DAV:  27    -0.351722806309E+03   -0.23166E-03   -0.31919E-05  2328   0.403E-02    0.148E-02
DAV:  28    -0.351723262630E+03   -0.45632E-03   -0.18061E-04  3216   0.542E-02    0.206E-02
DAV:  29    -0.351723318132E+03   -0.55502E-04   -0.21603E-05  2488   0.367E-02    0.200E-02
DAV:  30    -0.351723424636E+03   -0.10650E-03   -0.45144E-06  2120   0.222E-02    0.143E-02
DAV:  31    -0.351723753191E+03   -0.32855E-03   -0.55933E-05  2912   0.377E-02    0.747E-03
DAV:  32    -0.351723773536E+03   -0.20346E-04   -0.52638E-06  2112   0.329E-02    0.898E-03
DAV:  33    -0.351723880460E+03   -0.10692E-03   -0.10123E-05  2184   0.220E-02    0.116E-02
DAV:  34    -0.351723948398E+03   -0.67938E-04   -0.38960E-06  2072   0.248E-02    0.493E-03
DAV:  35    -0.351724040183E+03   -0.91785E-04   -0.25788E-05  2440   0.245E-02    0.775E-03
DAV:  36    -0.351724053293E+03   -0.13110E-04   -0.31075E-06  2112   0.240E-02    0.849E-03
DAV:  37    -0.351724064806E+03   -0.11514E-04   -0.19453E-06  1992   0.156E-02    0.279E-03
DAV:  38    -0.351724081215E+03   -0.16408E-04   -0.11814E-06  2032   0.170E-02    0.306E-03
DAV:  39    -0.351724087221E+03   -0.60066E-05   -0.18295E-06  2048   0.104E-02    0.183E-03
DAV:  40    -0.351724094198E+03   -0.69772E-05   -0.84062E-07  1936   0.144E-02    0.213E-03
DAV:  41    -0.351724103727E+03   -0.95289E-05   -0.29074E-06  2112   0.112E-02    0.282E-03
DAV:  42    -0.351724106859E+03   -0.31313E-05   -0.75320E-07  1984   0.153E-02
   1 F= -.35172411E+03 E0= -.35172305E+03  d E =-.212366E-02

  FREE ENERGIE OF THE ION-ELECTRON SYSTEM (eV)
  ---------------------------------------------------
  free  energy   TOTEN  =      -351.72410686 eV

  energy  without entropy=     -351.72198320  energy(sigma->0) =     -351.72304503

 dipolmoment           0.000000      0.000000     -0.312053 electrons x Angstroem

 POSITION                                       TOTAL-FORCE (eV/Angst)
 -----------------------------------------------------------------------------------
      0.00000      7.25601     10.80914         0.000000      0.090865     -0.041412
      2.03290      9.50580     14.88743        -0.000000      0.162429     -0.217425
      0.00000      6.31535     19.90772        -0.000000      0.028182      0.015890
      2.03290      4.67790     21.12537        -0.000000      0.129509      0.043336
      0.00000      7.35588      8.39951         0.000000     -0.076244     -0.030654
     -0.00000      1.21812     10.18091         0.000000      0.120746     -0.041660
      2.03290      6.07542     11.61932        -0.000000      0.029206      0.128968
      2.03290      1.00306     14.11151        -0.000000     -0.039738      0.287547
     -0.00000      5.83538     15.42296         0.000000     -0.124837      0.299208
      2.03290      9.25620     17.35668        -0.000000     -0.084759      0.173330
      0.00000      3.66990     20.26744         0.000000      0.108273     -0.021406
      2.03290      7.04680     21.22321         0.000000     -0.229612      0.054744
      2.03290      9.10687      7.91114        -0.000000     -0.000612      0.254048
      2.03290      0.16181     11.52519         0.000000     -0.102121     -0.164865
      2.03290      6.96262     14.08523         0.000000      0.087445     -0.214050
     -0.00000      7.51343     17.47346        -0.000000      0.013157     -0.135387
      2.03290      4.13896      8.57408        -0.000000      0.003294     -0.050152
     -0.00000      3.53214     12.84658         0.000000     -0.112383     -0.129070
      2.03290      3.10717     17.07899        -0.000000      0.015595     -0.129837
      2.03290      0.42291     20.51865        -0.000000     -0.018392     -0.081153
 -----------------------------------------------------------------------------------
    total drift:                               -0.000031     -0.001411      0.004028
```

The slab's point 2, which is its lowest:

```
       N       E                     dE             d eps       ncg     rms          rms(c)
DAV:   1    -0.351037918004E+03   -0.35104E+03   -0.11951E+02  3600   0.451E+01    0.443E+00
DAV:   2    -0.351728884099E+03   -0.69097E+00   -0.61092E+00  4512   0.206E+01    0.597E-01
DAV:   3    -0.351753358041E+03   -0.24474E-01   -0.39771E-01  4528   0.462E+00    0.653E-01
DAV:   4    -0.351751930142E+03    0.14279E-02   -0.39149E-02  4728   0.181E+00    0.711E-01
DAV:   5    -0.351751331875E+03    0.59827E-03   -0.93712E-03  4840   0.610E-01    0.574E-01
DAV:   6    -0.351752021681E+03   -0.68981E-03   -0.12124E-03  4512   0.284E-01    0.449E-01
DAV:   7    -0.351753684752E+03   -0.16631E-02   -0.30898E-03  4088   0.580E-01    0.247E-01
DAV:   8    -0.351751404371E+03    0.22804E-02   -0.19066E-03  4040   0.219E-01    0.987E-02
DAV:   9    -0.351752061513E+03   -0.65714E-03   -0.55696E-04  3404   0.132E-01    0.133E-01
DAV:  10    -0.351751692215E+03    0.36930E-03   -0.11915E-04  3000   0.108E-01    0.669E-02
DAV:  11    -0.351751675209E+03    0.17006E-04   -0.14180E-04  3336   0.850E-02    0.166E-02
DAV:  12    -0.351751725825E+03   -0.50617E-04   -0.52940E-05  2920   0.526E-02    0.184E-02
DAV:  13    -0.351751741713E+03   -0.15887E-04   -0.30883E-06  2016   0.338E-02    0.114E-02
DAV:  14    -0.351751803137E+03   -0.61424E-04   -0.26634E-05  2656   0.345E-02    0.776E-03
DAV:  15    -0.351751811138E+03   -0.80008E-05   -0.32128E-06  2032   0.305E-02    0.671E-03
DAV:  16    -0.351751823476E+03   -0.12339E-04   -0.25497E-06  1920   0.243E-02    0.581E-03
DAV:  17    -0.351751855802E+03   -0.32326E-04   -0.10171E-05  2136   0.271E-02    0.270E-03
DAV:  18    -0.351751865458E+03   -0.96560E-05   -0.19404E-06  2056   0.198E-02    0.256E-03
DAV:  19    -0.351751873853E+03   -0.83946E-05   -0.19524E-06  1960   0.197E-02    0.179E-03
DAV:  20    -0.351751889631E+03   -0.15778E-04   -0.64953E-06  2008   0.182E-02    0.194E-03
DAV:  21    -0.351751893741E+03   -0.41100E-05   -0.27498E-06  2064   0.209E-02
   1 F= -.35175189E+03 E0= -.35175087E+03  d E =-.205583E-02

  FREE ENERGIE OF THE ION-ELECTRON SYSTEM (eV)
  ---------------------------------------------------
  free  energy   TOTEN  =      -351.75189374 eV

  energy  without entropy=     -351.74983791  energy(sigma->0) =     -351.75086583

 dipolmoment           0.000000      0.000000     -0.276748 electrons x Angstroem

 POSITION                                       TOTAL-FORCE (eV/Angst)
 -----------------------------------------------------------------------------------
      0.00000      7.26112     10.81014        -0.000000     -0.005469     -0.004886
      2.03290      9.50580     14.88743        -0.000000      0.163795     -0.145854
     -0.00000      6.33377     19.92644        -0.000000     -0.010630     -0.014131
      2.03290      4.67866     21.12638        -0.000000      0.007741      0.019147
     -0.00000      7.33162      8.40537        -0.000000      0.006581      0.017656
     -0.00000      1.26379     10.17667        -0.000000     -0.001170     -0.003769
      2.03290      6.08710     11.63253        -0.000000     -0.004995      0.009706
      2.03290      1.00306     14.11151         0.000000     -0.072995      0.208226
     -0.00000      5.83538     15.42296         0.000000     -0.187191      0.257127
      2.03290      9.23442     17.37016        -0.000000      0.009331      0.005157
      0.00000      3.69889     20.24459         0.000000     -0.022535     -0.018267
      2.03290      7.02721     21.26409        -0.000000      0.017098      0.021982
      2.03290      9.10632      7.98365        -0.000000      0.002281     -0.034811
      2.03290      0.16881     11.49254         0.000000      0.021327      0.034169
      2.03290      6.96262     14.08523        -0.000000      0.145807     -0.108031
      0.00000      7.50110     17.46701         0.000000     -0.006266      0.001841
      2.03290      4.16078      8.52813        -0.000000      0.006947      0.000444
     -0.00000      3.53214     12.84658         0.000000     -0.094488     -0.105861
      2.03290      3.10717     17.07899        -0.000000      0.019158     -0.138582
      2.03290      0.41315     20.44525        -0.000000      0.005672     -0.001263
 -----------------------------------------------------------------------------------
    total drift:                               -0.000006     -0.004341      0.006738
```

The whole job in r²SCAN+rVV10, with the crystal's run, took 175 minutes on a machine with 16 CPU cores. For each point the relaxation's driver returned the following. Its force is the largest on a free atom, after the crystal's are taken off.

| Point | Energy (eV) | Work added back (eV) | Largest force (eV/Å) | Surface energy (J/m²) | Expected further fall (J/m²) | Electronic cycles |
| --- | --- | --- | --- | --- | --- | --- |
| 1 | −351.7230 | −0.0038 | 0.257 | 0.5399 | 0.0058 | 42 |
| 2 | −351.7509 | −0.0029 | 0.034 | 0.5344 | 0.0001 | 21 |

At the lowest point, γ = (E_slab + W − N e_crystal)/2A = (−351.7509 + (−0.0029) − 20 × (−17.71884))/(2 × 39.32) = 0.03335 eV/Å², or 0.534 J/m². PET-MAD gave 0.501. The largest force on a held atom is 0.32 eV/Å. The relaxation ends here, since the forces on free atoms are under 0.04 eV/Å.

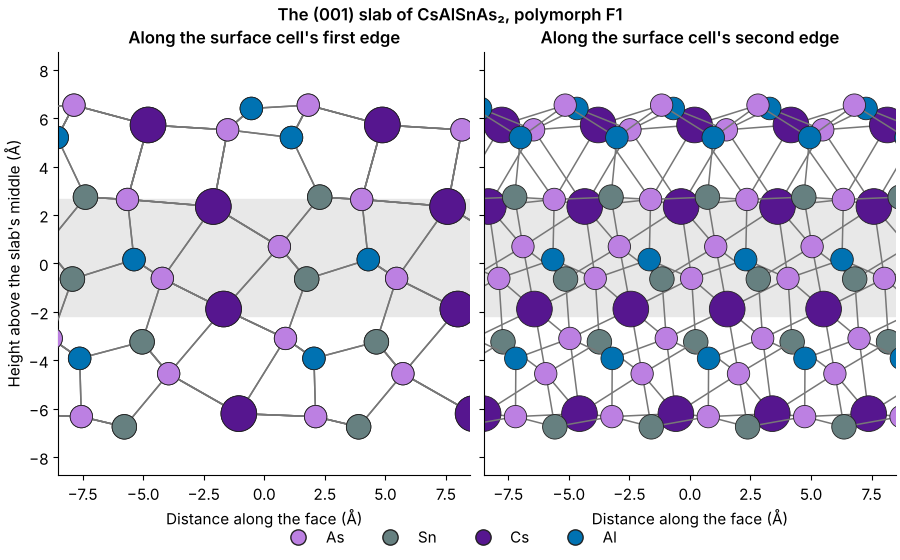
The (001) slab at its lowest point in DFT, seen edge on from two directions, with vacuum above and below. The grey band spans the atoms that were held where the crystal has them.

The crystal has a gap of 0.99 eV, but this slab has only 0.05 eV, from 0.308 to 0.362 eV. The vacuum levels of its two sides differ by 1.27 eV, so it is polar, and charge can cross it by an amount that depends on the thickness. PET-MAD has no long-range field and can't test that, so this γ is rough and has no error bar.

To test the mesh, the first point is run again on 8×4×1, with the crystal on 8×4×2. The crystal's energy and then the slab's:

```
  FREE ENERGIE OF THE ION-ELECTRON SYSTEM (eV)
  ---------------------------------------------------
  free  energy   TOTEN  =      -354.39319340 eV

  energy  without entropy=     -354.39319340  energy(sigma->0) =     -354.39319340

  FREE ENERGIE OF THE ION-ELECTRON SYSTEM (eV)
  ---------------------------------------------------
  free  energy   TOTEN  =      -351.73951095 eV

  energy  without entropy=     -351.73753341  energy(sigma->0) =     -351.73852218
```

With −0.0038 eV of work added back, they give 0.5401 J/m² against 0.5399, a change of +0.0002.

Once relaxed it has As and Al outermost on top and Sn, As and Cs below. The atom that moved most is Al 4, by 0.31 Å. The atoms are numbered in the order of VASP's output. In the table x and y lie in the face and z is the height above the slab's middle, all in Å. The move is from the atom's place in the crystal, and a positive outward move is away from the middle. Neighbours are counted out to the bonds' cutoffs.

| Atom | x | y | z | Move | Outward | Neighbours in the crystal, as cut and relaxed |
| --- | --- | --- | --- | --- | --- | --- |
| Al 1 | 0.000 | 7.261 | −3.917 | 0.032 | −0.004 | 4, 4, 4 |
| Al 2 | 2.033 | 9.506 | 0.160 | held |  | 4, 4, 4 |
| Al 3 | 0.000 | 6.334 | 5.199 | 0.143 | +0.019 | 4, 4, 4 |
| Al 4 | 2.033 | 4.679 | 6.399 | 0.307 | −0.138 | 4, 3, 3 |
| As 5 | 0.000 | 7.332 | −6.322 | 0.144 | −0.044 | 7, 5, 5 |
| As 6 | 0.000 | 1.264 | −4.550 | 0.100 | +0.094 | 6, 6, 6 |
| As 7 | 2.033 | 6.087 | −3.095 | 0.057 | −0.051 | 6, 6, 6 |
| As 8 | 2.033 | 1.003 | −0.616 | held |  | 6, 6, 6 |
| As 9 | 0.000 | 5.835 | 0.696 | held |  | 6, 6, 6 |
| As 10 | 2.033 | 9.234 | 2.643 | 0.050 | +0.039 | 7, 7, 7 |
| As 11 | 0.000 | 3.699 | 5.517 | 0.241 | +0.241 | 7, 7, 7 |
| As 12 | 2.033 | 7.027 | 6.537 | 0.166 | +0.097 | 7, 5, 5 |
| Sn 13 | 2.033 | 9.106 | −6.743 | 0.230 | +0.206 | 4, 3, 3 |
| Sn 14 | 2.033 | 0.169 | −3.235 | 0.134 | +0.115 | 4, 4, 4 |
| Sn 15 | 2.033 | 6.963 | −0.642 | held |  | 4, 4, 4 |
| Sn 16 | 0.000 | 7.501 | 2.740 | 0.044 | −0.036 | 4, 4, 4 |
| Cs 17 | 2.033 | 4.161 | −6.199 | 0.221 | +0.086 | 7, 5, 5 |
| Cs 18 | 0.000 | 3.532 | −1.881 | held |  | 6, 6, 6 |
| Cs 19 | 2.033 | 3.107 | 2.352 | held |  | 7, 7, 7 |
| Cs 20 | 2.033 | 0.413 | 5.718 | 0.149 | −0.140 | 8, 6, 6 |

These are the cut slab's bonds that have an atom within 2 Å of the outermost ones, with the same pairs of atoms after relaxing.

| Bond | Count | Mean and range as cut (Å) | Relaxed (Å) |
| --- | --- | --- | --- |
| Al–As | 7 | 2.486 (2.46 to 2.49) | 2.474 (2.35 to 2.65) |
| Cs–As | 13 | 3.839 (3.61 to 4.07) | 3.803 (3.65 to 3.90) |
| Sn–As | 3 | 2.681 (2.68) | 2.773 (2.73 to 2.86) |
| Al–Sn | 1 | 2.750 (2.75) | 2.722 (2.72) |

### What the slabs give

| Face | DFT (J/m²) | PET-MAD (J/m²) | Ratio | 2γ in DFT (meV/Å²) |
| --- | --- | --- | --- | --- |
| (100) | 0.359 | 0.332 | 1.08 | 44.8 |
| (2 0 −1) | 0.521 | 0.534 | 0.98 | 65.1 |
| (001) | 0.534 | 0.501 | 1.07 | 66.7 |

The errors of (100) in J/m² are 0.001 for further relaxation, 0.007 for the thickness and 0.000 for the mesh, which combine as √(0.001² + 0.007² + 0.000²) = 0.007. The errors of (2 0 −1) in J/m² are 0.000 for further relaxation, 0.005 for the thickness and 0.000 for the mesh, which combine as √(0.000² + 0.005² + 0.000²) = 0.005. The mesh's was found on (001), and is taken for every face. The error bars cover further relaxation, the thickness and the mesh. They don't cover the functional's own error.

The least work that parts the crystal along (100) is that of making two faces, 2γ = 0.718 J/m². A real crack takes more.

### Other orderings of this polymorph

Each of these is ranked in the same way, and the faces below are calculated in DFT. Its indices refer to its own conventional cell, so they needn't name the same plane.

#### F1-3

It stands for 16% of the weight, and its P1 cell has a = 8.134, b = 9.898 and c = 15.986 Å, α = 76.1°, β = 82.7° and γ = 78.1°. In PET-MAD its faces have (011) 0.327, (001) 0.498, (010) 0.531, (0 1 −1) 0.547, (110) 0.601, (1 0 −1) 0.604, (031) 0.616, (111) 0.619, (012) 0.627, (101) 0.648, (411) 0.665 and (100) 0.698 J/m².

##### The (011) face of F1-3

The slab has 80 atoms in 2 repeats of the crystal, and as cut is 18.0 Å thick between its outermost atoms, with 16.4 Å of vacuum. Its surface cell is 8.134 by 16.652 Å at 90.0°, with an area of 135.44 Å², and its k-mesh is 3×2×1. The cut breaks 26 Cs–As bonds in each surface cell. For speed the projectors are applied in real space, here and in the crystal's run. Its two sides differ, so a dipole correction is applied, and the energy is the mean of the two. The 28 atoms nearest the middle are held.

The crystal itself is calculated first, in a cell with the same surface vectors and a 3×2×3 mesh, so that errors of the mesh cancel. VASP printed:

```
  FREE ENERGIE OF THE ION-ELECTRON SYSTEM (eV)
  ---------------------------------------------------
  free  energy   TOTEN  =      -708.64249031 eV

  energy  without entropy=     -708.64249031  energy(sigma->0) =     -708.64249031

 POSITION                                       TOTAL-FORCE (eV/Angst)
 -----------------------------------------------------------------------------------
      4.06693     17.00379      1.77066         0.001778      0.010793     -0.012609
      2.04026      3.58736      1.06984        -0.001274     -0.030290     -0.001971
      6.12070     12.78044      8.40757         0.001564     -0.020176      0.027093
      2.04080     11.08990      0.58196        -0.000152      0.024065     -0.026704
      8.16334     17.01107      1.77638        -0.002632      0.005765     -0.013584
      2.04550     12.77709      8.41106        -0.004349     -0.020737      0.024333
      6.11067     11.09731      0.59050        -0.002830      0.025023     -0.028053
      8.14996      6.86673      7.17794         0.001037     -0.010375      0.018285
      4.08436     18.70260      7.56375        -0.002008     -0.020945     -0.033020
      2.05015      1.56216      2.48710        -0.005293      0.007632      0.026601
      4.07585     10.18328      1.69819        -0.010773     -0.013500      0.022798
      4.07872      9.31085      6.46765        -0.002099     -0.004392     -0.015432
      6.17024      5.66507      6.31480         0.006449     -0.014251     -0.006738
      4.07218     14.64444      2.47113         0.000364      0.001466      0.014739
      4.07960     13.68144      7.29311         0.005736      0.008933     -0.024048
      4.02168      5.07683      1.36711        -0.008011      0.038692      0.038808
      8.15893     18.65531      7.56737        -0.001109     -0.019330     -0.034702
      6.10587      1.46553      2.58071         0.001174      0.035446      0.001148
      8.14327     10.17907      1.70083        -0.006295     -0.015017      0.024373
      8.14614      9.23242      6.51265        -0.001255      0.004621     -0.022573
      1.99635      5.66047      6.31416        -0.007689     -0.019544     -0.008701
      8.15952     14.64961      2.47319         0.003505     -0.001518      0.013245
      8.15233     13.70033      7.29660         0.019536      0.014227     -0.021956
      8.18903      5.07472      1.37524         0.004922      0.032910      0.032321
      6.14173      3.68163      8.11120         0.015692      0.019257     -0.008171
      6.11280     10.05271      8.06917         0.005940     -0.009961      0.016011
      2.04775     13.81670      0.92238        -0.008236      0.001855     -0.013607
      4.08292      6.85490      7.43149        -0.006251     -0.020296      0.025106
      6.10698      3.46784      0.83933        -0.004044     -0.010861      0.009853
      2.02467      3.68655      8.11672         0.001330      0.018338     -0.007410
      2.04470     10.04947      8.07230         0.007756     -0.006980      0.021945
      6.11786     13.81875      0.94963        -0.008380     -0.011237     -0.018433
      4.09289      3.58619      4.47936        -0.001683     -0.004342     -0.001972
      2.02922      7.67862      3.30852         0.013502      0.003862     -0.005418
      6.12145     16.15198      5.64082        -0.011019     -0.002518      0.003823
      2.03870     11.94341      4.48590        -0.000967     -0.002844     -0.002917
      8.13745      3.52251      4.46768        -0.002108      0.000959     -0.000380
      6.08708      7.61349      3.23352         0.017453      0.004080     -0.013840
      2.06932     16.16579      5.56324        -0.009700     -0.000527      0.004959
      6.12493     11.92616      4.48483         0.000418      0.001716     -0.003205
 -----------------------------------------------------------------------------------
    total drift:                               -0.011666     -0.001747      0.020601
```

Its 40 atoms have −708.6425 eV, or −17.71606 eV each, and its largest force is 0.055 eV/Å. Those leftover forces are taken off the slab's, and the work that they do is added back to its energy, so that only the face moves the atoms.

The slab's point 1:

```
       N       E                     dE             d eps       ncg     rms          rms(c)
DAV:   1    -0.141123553054E+04   -0.14112E+04   -0.24056E+01  5460   0.136E+01    0.939E+00
DAV:   2    -0.141132323377E+04   -0.87703E-01   -0.21154E+00  8235   0.471E+00    0.787E+00
DAV:   3    -0.141127213823E+04    0.51096E-01   -0.22901E-01  8130   0.118E+00    0.647E+00
DAV:   4    -0.141127591848E+04   -0.37802E-02   -0.38984E-01  7320   0.153E+00    0.166E+00
DAV:   5    -0.141128458268E+04   -0.86642E-02   -0.80371E-02  7965   0.758E-01    0.104E+00
DAV:   6    -0.141128154668E+04    0.30360E-02   -0.12627E-02  7590   0.415E-01    0.829E-01
DAV:   7    -0.141128131482E+04    0.23186E-03   -0.47898E-03  7575   0.200E-01    0.452E-01
DAV:   8    -0.141128123321E+04    0.81611E-04   -0.88561E-04  6855   0.150E-01    0.159E-01
DAV:   9    -0.141128117202E+04    0.61189E-04   -0.35695E-04  5550   0.782E-02    0.412E-02
DAV:  10    -0.141128120476E+04   -0.32734E-04   -0.96350E-05  3705   0.627E-02    0.404E-02
DAV:  11    -0.141128131001E+04   -0.10525E-03   -0.12334E-04  4230   0.520E-02    0.352E-02
DAV:  12    -0.141128143277E+04   -0.12276E-03   -0.44380E-05  3555   0.439E-02    0.247E-02
DAV:  13    -0.141128162071E+04   -0.18794E-03   -0.53223E-05  3690   0.414E-02    0.856E-03
DAV:  14    -0.141128177752E+04   -0.15681E-03   -0.50766E-05  3735   0.361E-02    0.887E-03
DAV:  15    -0.141128196665E+04   -0.18913E-03   -0.67349E-05  3720   0.355E-02    0.713E-03
DAV:  16    -0.141128210872E+04   -0.14206E-03   -0.27158E-05  3405   0.354E-02    0.390E-03
DAV:  17    -0.141128222594E+04   -0.11723E-03   -0.55709E-05  3645   0.281E-02    0.325E-03
DAV:  18    -0.141128229476E+04   -0.68817E-04   -0.26654E-05  3480   0.336E-02    0.269E-03
DAV:  19    -0.141128238401E+04   -0.89246E-04   -0.37277E-05  3525   0.241E-02    0.183E-03
DAV:  20    -0.141128242979E+04   -0.45786E-04   -0.19946E-05  3480   0.294E-02    0.158E-03
DAV:  21    -0.141128246040E+04   -0.30612E-04   -0.97367E-06  3360   0.209E-02    0.219E-03
DAV:  22    -0.141128249195E+04   -0.31545E-04   -0.96677E-06  3360   0.250E-02    0.140E-03
DAV:  23    -0.141128253417E+04   -0.42221E-04   -0.21352E-05  3435   0.197E-02    0.154E-03
DAV:  24    -0.141128253997E+04   -0.57998E-05   -0.62975E-06  3375   0.230E-02
   1 F= -.14112825E+04 E0= -.14112825E+04  d E =-.326126E-34

  FREE ENERGIE OF THE ION-ELECTRON SYSTEM (eV)
  ---------------------------------------------------
  free  energy   TOTEN  =     -1411.28253997 eV

  energy  without entropy=    -1411.28253997  energy(sigma->0) =    -1411.28253997

 dipolmoment           0.000000      0.000000      0.153143 electrons x Angstroem

 POSITION                                       TOTAL-FORCE (eV/Angst)
 -----------------------------------------------------------------------------------
      0.00581      6.85523     10.80131        -0.011814     -0.033871      0.080108
      6.12130     12.69261     12.16935         0.003357     -0.008731      0.006053
      2.04508     12.69043     12.12980        -0.005172      0.005980     -0.012592
      4.08398     14.65460     13.28027         0.002365      0.103567     -0.010929
      0.02221     14.67280     13.29280         0.003626      0.101626     -0.004793
      4.08076      7.16921     13.72814        -0.003178     -0.057622      0.024433
      6.10763      3.94626     14.47432        -0.016968      0.156211      0.006477
      2.07042      3.95354     14.48004         0.020130      0.181131      0.034207
      2.06044     10.46090     19.88159         0.020676     -0.195773     -0.012239
      0.03260     16.39583     21.11124         0.000053     -0.110634      0.023093
      4.09020     16.40281     21.11668        -0.020997     -0.110027      0.035691
      6.12787      1.70860     22.23560         0.000298      0.031710      0.008263
      2.06254      1.71595     22.28756         0.013293      0.005286      0.026987
      6.14355     10.67242     22.79359         0.002954      0.001756      0.025783
      0.01093      7.56204     23.58621        -0.017320      0.032003     -0.104588
      4.11601      7.57332     23.54810         0.007087      0.064250     -0.026141
      1.97350      5.65486      9.91452         0.010992      0.010587     -0.058895
      6.18625      5.63468      9.90483        -0.019153      0.007447     -0.064703
      4.07088      9.30725     10.20423        -0.014355      0.025703     -0.090288
      0.00344      9.23076     10.24707         0.020992      0.033572     -0.052986
      4.09064     13.59702     11.02150        -0.017862     -0.027136     -0.031570
      0.00846     13.62037     11.02886         0.039222     -0.027917     -0.046589
      4.06699      2.21118     11.26296        -0.021221      0.009162     -0.062259
      0.03680      2.16274     11.27080         0.008627     -0.047822     -0.076421
      6.06578      8.67100     14.07077        -0.040931     -0.213133      0.214239
      2.09952      8.66889     14.07890         0.016049     -0.128486      0.011259
      6.11996     13.77745     14.40184        -0.011530      0.071516      0.138233
      2.05376     13.77324     14.40449        -0.001867      0.019246     -0.066833
      6.11289      1.58692     15.17478        -0.007447     -0.072001     -0.200411
      2.06661      1.59209     15.17684         0.007630     -0.075612     -0.184699
      4.09425      5.15633     15.19076        -0.001392      0.007026      0.019880
      0.01635      5.05970     15.28436        -0.003200      0.026414     -0.036279
      4.04045      9.25463     19.01781        -0.004210     -0.010162     -0.044778
      0.08072      9.25924     19.01845         0.008367     -0.008781      0.001416
      6.12282     12.90502     19.17131        -0.007820      0.051616      0.111910
      2.05663     12.82659     19.21631         0.013580      0.063032      0.100312
      6.12030      0.62391     19.99677         0.019296     -0.055218     -0.178253
      2.05942      0.64281     20.00026         0.019834     -0.001200      0.021380
      6.12507      5.64508     20.26740         0.017237      0.223551     -0.223595
      2.06602      5.59778     20.27103        -0.027894      0.146538     -0.009795
      0.00320     12.12973     23.06999        -0.015527      0.000678      0.033923
      4.13134     12.13027     23.07721         0.002348     -0.044359      0.037277
      0.02158      0.78935     23.37732         0.008945      0.016536      0.019616
      4.10573      0.78555     23.38357        -0.043853      0.008390      0.012019
      0.01964      5.18489     24.14517         0.014076     -0.014837      0.053079
      4.11571      5.20153     24.14141        -0.012008     -0.026016      0.066580
      6.13979      8.76648     24.31432         0.026445      0.011418      0.057111
      2.05266      8.67208     24.39765        -0.026663      0.018376      0.035815
      4.08855      6.83274     11.06835        -0.003597     -0.137163     -0.021937
      6.10395      9.99206     11.80684         0.003675      0.024634      0.050368
      2.03790     10.01237     11.77388         0.013282      0.040493      0.022419
      6.15255      3.80283     11.80923         0.008191      0.049336     -0.031971
      2.01295      3.83177     11.82180         0.010388      0.042974     -0.037169
      0.02063      7.05801     13.50617        -0.001056     -0.062961     -0.023325
      4.08424      0.79534     13.59563        -0.004108     -0.034091      0.012128
      0.02879      0.79996     13.61409        -0.014242     -0.013699     -0.009624
      6.12702     10.44907     20.13514        -0.015820     -0.199823      0.066063
      0.02701     13.60503     20.80151         0.006094      0.038669      0.041158
      4.08587     13.61112     20.79572         0.004669      0.061386      0.033928
      0.05457      7.28634     20.86750         0.030201      0.030008      0.024104
      4.06555      7.28741     20.85664        -0.012079      0.034804     -0.012579
      2.05672     10.52341     22.54154         0.008891     -0.016549      0.042106
      6.13131      4.41563     22.59094        -0.000023     -0.040381     -0.053677
      2.07162      4.39004     22.66320        -0.014490     -0.063379     -0.026378
      4.04741      3.77976      7.97641         0.018975      0.064904      0.190023
      6.16536     11.67077      8.49828         0.013568     -0.009863      0.140224
      2.05999     16.22420     10.00868        -0.025418      0.000843      0.026320
      6.11684     16.29104     10.20319         0.007163      0.005537     -0.025564
      8.13118     11.20766     15.93718         0.020813     -0.058482      0.010844
      4.07332     11.27278     16.01218         0.009477     -0.061657      0.024280
      2.04794      7.11667     17.17133        -0.000677      0.014189      0.033999
      6.13699      7.18036     17.18301        -0.004053      0.004767      0.030069
      0.03542     15.52033     17.18849        -0.000811      0.000689      0.029309
      4.08280     15.53758     17.18956        -0.001109     -0.003672      0.028032
      4.11003      3.10826     18.26690        -0.014209      0.060494      0.034350
      0.02854      3.09446     18.34448        -0.006031      0.059402      0.035346
      2.05259     14.74771     24.28637        -0.002200     -0.017542     -0.024355
      6.14373     14.73506     24.15702         0.005252     -0.004058      0.047599
      4.08477     10.50046     26.40170         0.006813      0.009030     -0.128558
      6.13052      2.75663     25.88770        -0.002623      0.016170     -0.133037
 -----------------------------------------------------------------------------------
    total drift:                                0.012818     -0.019750     -0.000541
```

The slab's point 2, which is its lowest:

```
       N       E                     dE             d eps       ncg     rms          rms(c)
DAV:   1    -0.140936572694E+04   -0.14094E+04   -0.16150E+02  6060   0.166E+01    0.204E+01
DAV:   2    -0.141124404278E+04   -0.18783E+01   -0.16447E+01  7425   0.118E+01    0.824E-01
DAV:   3    -0.141131769599E+04   -0.73653E-01   -0.76948E-01  8145   0.202E+00    0.278E+00
DAV:   4    -0.141132050346E+04   -0.28075E-02   -0.67447E-02  8040   0.794E-01    0.318E+00
DAV:   5    -0.141132075819E+04   -0.25473E-03   -0.59408E-03  8115   0.242E-01    0.292E+00
DAV:   6    -0.141132036392E+04    0.39426E-03   -0.92605E-03  6945   0.232E-01    0.126E+00
DAV:   7    -0.141132411817E+04   -0.37542E-02   -0.15263E-02  7095   0.248E-01    0.464E-01
DAV:   8    -0.141132415990E+04   -0.41729E-04   -0.27111E-03  7530   0.120E-01    0.284E-01
DAV:   9    -0.141132401722E+04    0.14268E-03   -0.19441E-04  4140   0.522E-02    0.209E-01
DAV:  10    -0.141132437477E+04   -0.35755E-03   -0.87655E-04  5625   0.810E-02    0.331E-01
DAV:  11    -0.141132447884E+04   -0.10407E-03   -0.46115E-04  5535   0.409E-02    0.260E-01
DAV:  12    -0.141132450589E+04   -0.27047E-04   -0.34773E-05  3660   0.322E-02    0.186E-01
DAV:  13    -0.141132463257E+04   -0.12669E-03   -0.11226E-04  4155   0.398E-02    0.394E-02
DAV:  14    -0.141132478773E+04   -0.15515E-03   -0.92297E-05  4455   0.437E-02    0.669E-02
DAV:  15    -0.141132486599E+04   -0.78266E-04   -0.24941E-05  3435   0.290E-02    0.526E-02
DAV:  16    -0.141132514970E+04   -0.28371E-03   -0.14266E-04  3900   0.381E-02    0.186E-02
DAV:  17    -0.141132517806E+04   -0.28359E-04   -0.24477E-05  3600   0.273E-02    0.290E-02
DAV:  18    -0.141132521014E+04   -0.32079E-04   -0.16309E-05  3480   0.189E-02    0.307E-02
DAV:  19    -0.141132533007E+04   -0.11993E-03   -0.30289E-05  3315   0.236E-02    0.853E-03
DAV:  20    -0.141132547973E+04   -0.14966E-03   -0.11446E-04  4035   0.240E-02    0.535E-02
DAV:  21    -0.141132548911E+04   -0.93786E-05   -0.10731E-05  3420   0.243E-02
   1 F= -.14113255E+04 E0= -.14113255E+04  d E =-.604625E-15

  FREE ENERGIE OF THE ION-ELECTRON SYSTEM (eV)
  ---------------------------------------------------
  free  energy   TOTEN  =     -1411.32548911 eV

  energy  without entropy=    -1411.32548911  energy(sigma->0) =    -1411.32548911

 dipolmoment           0.000000      0.000000      0.140448 electrons x Angstroem

 POSITION                                       TOTAL-FORCE (eV/Angst)
 -----------------------------------------------------------------------------------
      0.00665      6.87511     10.81939         0.005458     -0.017846      0.015165
      6.11942     12.70533     12.17158        -0.001364     -0.021818      0.023941
      2.04693     12.70680     12.12479        -0.002759     -0.015804      0.029641
      4.08546     14.67219     13.28664        -0.006011      0.020128     -0.026014
      0.02189     14.69015     13.29907         0.002553      0.027257     -0.025791
      4.07997      7.16695     13.72708        -0.002512     -0.034013     -0.007323
      6.10763      3.94626     14.47432        -0.022186      0.167458     -0.017409
      2.07042      3.95354     14.48004         0.023759      0.182400     -0.000570
      2.06044     10.46090     19.88159         0.025610     -0.193650      0.001326
      0.03025     16.37871     21.10731         0.008269     -0.018365      0.025629
      4.08954     16.38522     21.11326        -0.007767     -0.016616      0.023659
      6.12566      1.69499     22.23710        -0.001351      0.027110     -0.017685
      2.06359      1.69701     22.29823        -0.001983      0.021047     -0.034560
      6.14956     10.65961     22.79312         0.001172     -0.027107     -0.007530
      0.00854      7.55178     23.56028        -0.000552      0.020230     -0.003871
      4.11886      7.57608     23.54973         0.001598      0.015079     -0.013353
      1.96328      5.67789      9.90448        -0.002637     -0.022348     -0.014090
      6.19833      5.66182      9.89712        -0.002081     -0.017410     -0.009906
      4.07167      9.31195     10.19755        -0.001400     -0.006887     -0.014323
      0.01205      9.24741     10.25617        -0.001128      0.005620     -0.014033
      4.09083     13.61234     11.02389         0.009359      0.014630     -0.030900
      0.00772     13.62899     11.03151         0.016716      0.014593     -0.018380
      4.06699      2.22169     11.27499         0.005319     -0.017071     -0.026137
      0.03185      2.17170     11.25818        -0.007897     -0.018923     -0.033029
      6.06578      8.67100     14.07077        -0.049528     -0.227584      0.230598
      2.09952      8.66889     14.07890         0.032698     -0.114257      0.004642
      6.11996     13.77745     14.40184        -0.006196      0.121509      0.170639
      2.05376     13.77324     14.40449         0.000118      0.070968     -0.069183
      6.11289      1.58692     15.17478         0.016219     -0.047355     -0.188627
      2.06661      1.59209     15.17684        -0.018313     -0.053161     -0.183341
      4.09425      5.15633     15.19076        -0.002631     -0.001687      0.022076
      0.01635      5.05970     15.28436        -0.002481      0.010623     -0.015932
      4.04045      9.25463     19.01781        -0.005884     -0.008228     -0.047517
      0.08072      9.25924     19.01845         0.012388     -0.003654     -0.013488
      6.12282     12.90502     19.17131         0.009587      0.048185      0.112768
      2.05663     12.82659     19.21631        -0.007077      0.058741      0.111384
      6.12030      0.62391     19.99677         0.006608     -0.099614     -0.184935
      2.05942      0.64281     20.00026         0.012489     -0.048325      0.053494
      6.12507      5.64508     20.26740         0.003429      0.225252     -0.255137
      2.06602      5.59778     20.27103        -0.010334      0.111910     -0.012067
      8.13407     12.11737     23.07085        -0.014396      0.038582      0.030338
      4.13603     12.11585     23.05989         0.008629      0.037203      0.026952
      0.01847      0.77337     23.37642        -0.012034     -0.016232      0.018818
      4.10435      0.76487     23.38290        -0.002422     -0.019106      0.018399
      0.02194      5.17807     24.13909        -0.010469      0.000461      0.010288
      4.11290      5.19845     24.13836         0.002917     -0.007640      0.014783
      6.15127      8.75776     24.31881        -0.007398      0.002115      0.024232
      2.04336      8.65563     24.40250         0.001953      0.034709      0.005204
      4.08747      6.83073     11.06116        -0.006152     -0.025741      0.025110
      6.10143     10.00064     11.81539         0.006796     -0.012621      0.013266
      2.04874     10.02879     11.77692         0.006192     -0.012011      0.030410
      6.15604      3.82435     11.80284         0.013560      0.022154     -0.004913
      2.00619      3.84899     11.81283         0.002719      0.023224     -0.001054
      0.02185      7.05535     13.51105        -0.002943     -0.008716      0.013193
      4.08597      0.80048     13.60085        -0.007370      0.009839     -0.015413
      0.02659      0.81148     13.60794        -0.008060     -0.003179     -0.016325
      6.12702     10.44907     20.13514        -0.021216     -0.212412      0.059859
      0.02464     13.60138     20.80700         0.009122     -0.015337      0.012301
      4.08759     13.61093     20.79266         0.005341     -0.011343      0.023657
      0.05706      7.28398     20.85942         0.016171      0.017577     -0.014151
      4.06366      7.28924     20.85829         0.000384      0.020809     -0.008285
      2.05445     10.50709     22.54535        -0.002570     -0.017513      0.008289
      6.13045      4.40623     22.58104        -0.007954     -0.000097     -0.010841
      2.07216      4.37291     22.66079        -0.008109     -0.002633     -0.023815
      4.06922      3.77192      8.09806        -0.002444      0.003481     -0.000610
      6.18075     11.69421      8.57437         0.004276      0.005086     -0.002464
      2.05032     16.23589     10.04379         0.000181      0.001730     -0.001403
      6.11727     16.30070     10.15287        -0.003362      0.002036     -0.008369
      8.13118     11.20766     15.93718         0.022387     -0.057021      0.006884
      4.07332     11.27278     16.01218         0.008012     -0.060820      0.019293
      2.04794      7.11667     17.17133         0.002206      0.015458      0.031731
      6.13699      7.18036     17.18301        -0.006540      0.005620      0.028997
      0.03542     15.52033     17.18849         0.000296      0.000970      0.029193
      4.08280     15.53758     17.18956        -0.002018     -0.004103      0.028680
      4.11003      3.10826     18.26690        -0.015017      0.059676      0.038954
      0.02854      3.09446     18.34448        -0.004659      0.057326      0.039381
      2.04691     14.72515     24.24853         0.009533     -0.002219     -0.001681
      6.14278     14.71719     24.23139         0.006202      0.009274      0.014597
      4.08510     10.57985     26.28536        -0.010157     -0.002292     -0.000950
      6.12567      2.74948     25.82043        -0.000862     -0.007308     -0.002365
 -----------------------------------------------------------------------------------
    total drift:                                0.002587     -0.033853     -0.018462
```

The whole job in r²SCAN+rVV10, with the crystal's run, took 187 minutes on a machine with 60 CPU cores. For each point the relaxation's driver returned the following. Its force is the largest on a free atom, after the crystal's are taken off.

| Point | Energy (eV) | Work added back (eV) | Largest force (eV/Å) | Surface energy (J/m²) | Expected further fall (J/m²) | Electronic cycles |
| --- | --- | --- | --- | --- | --- | --- |
| 1 | −1411.2825 | 0.0057 | 0.205 | 0.3554 | 0.0026 | 24 |
| 2 | −1411.3255 | 0.0047 | 0.015 | 0.3528 | 0.0000 | 21 |

At the lowest point, γ = (E_slab + W − N e_crystal)/2A = (−1411.3255 + (0.0047) − 80 × (−17.71606))/(2 × 135.44) = 0.02202 eV/Å², or 0.353 J/m². PET-MAD gave 0.327. The largest force on a held atom is 0.34 eV/Å. The relaxation ends here, since the forces on free atoms are under 0.04 eV/Å.

To test the thickness, the same cut is relaxed in PET-MAD with more repeats and a deeper skin of free atoms, in the cut's own symmetry. It returned:

| Atoms | Thickness (Å) | Energy (eV) | Crystal's energy per atom (eV) | γ (J/m²) |
| --- | --- | --- | --- | --- |
| 80 | 17.99 | −360.5765 | −4.576279 | 0.3268 |
| 120 | 26.99 | −543.7522 | −4.576279 | 0.3195 |

Once relaxed it has Cs outermost. The atom that moved most is Cs 68, by 0.82 Å. The atoms are numbered in the order of VASP's output. In the table x and y lie in the face and z is the height above the slab's middle, all in Å. The move is from the atom's place in the crystal, and a positive outward move is away from the middle. Neighbours are counted out to the bonds' cutoffs.

| Atom | x | y | z | Move | Outward | Neighbours in the crystal, as cut and relaxed |
| --- | --- | --- | --- | --- | --- | --- |
| Al 1 | 0.007 | 6.875 | −6.367 | 0.070 | +0.069 | 4, 4, 4 |
| Al 2 | 6.119 | 12.705 | −5.015 | 0.092 | −0.053 | 4, 4, 4 |
| Al 3 | 2.047 | 12.707 | −5.061 | 0.070 | −0.003 | 4, 4, 4 |
| Al 4 | 4.085 | 14.672 | −3.900 | 0.012 | −0.001 | 4, 4, 4 |
| Al 5 | 0.022 | 14.690 | −3.887 | 0.005 | −0.005 | 4, 4, 4 |
| Al 6 | 4.080 | 7.167 | −3.459 | 0.049 | +0.046 | 4, 4, 4 |
| Al 7 | 6.108 | 3.946 | −2.712 | held |  | 4, 4, 4 |
| Al 8 | 2.070 | 3.954 | −2.706 | held |  | 4, 4, 4 |
| Al 9 | 2.060 | 10.461 | 2.695 | held |  | 4, 4, 4 |
| Al 10 | 0.030 | 16.379 | 3.921 | 0.006 | −0.004 | 4, 4, 4 |
| Al 11 | 4.090 | 16.385 | 3.927 | 0.014 | −0.001 | 4, 4, 4 |
| Al 12 | 6.126 | 1.695 | 5.051 | 0.080 | −0.042 | 4, 4, 4 |
| Al 13 | 2.064 | 1.697 | 5.112 | 0.064 | +0.011 | 4, 4, 4 |
| Al 14 | 6.150 | 10.660 | 5.607 | 0.121 | +0.027 | 4, 4, 4 |
| Al 15 | 0.009 | 7.552 | 6.374 | 0.094 | +0.093 | 4, 4, 4 |
| Al 16 | 4.119 | 7.576 | 6.363 | 0.082 | +0.077 | 4, 4, 4 |
| As 17 | 1.963 | 5.678 | −7.282 | 0.126 | +0.120 | 6, 4, 4 |
| As 18 | 6.198 | 5.662 | −7.289 | 0.131 | +0.128 | 6, 4, 4 |
| As 19 | 4.072 | 9.312 | −6.989 | 0.021 | −0.019 | 7, 4, 4 |
| As 20 | 0.012 | 9.247 | −6.930 | 0.036 | −0.033 | 7, 4, 4 |
| As 21 | 4.091 | 13.612 | −6.162 | 0.073 | −0.020 | 7, 6, 6 |
| As 22 | 0.008 | 13.629 | −6.155 | 0.076 | −0.024 | 7, 6, 6 |
| As 23 | 4.067 | 2.222 | −5.911 | 0.171 | −0.001 | 6, 6, 6 |
| As 24 | 0.032 | 2.172 | −5.928 | 0.170 | +0.020 | 6, 5, 5 |
| As 25 | 6.066 | 8.671 | −3.116 | held |  | 6, 6, 6 |
| As 26 | 2.100 | 8.669 | −3.107 | held |  | 6, 6, 6 |
| As 27 | 6.120 | 13.777 | −2.784 | held |  | 7, 7, 7 |
| As 28 | 2.054 | 13.773 | −2.782 | held |  | 7, 7, 7 |
| As 29 | 6.113 | 1.587 | −2.012 | held |  | 7, 7, 7 |
| As 30 | 2.067 | 1.592 | −2.009 | held |  | 7, 7, 7 |
| As 31 | 4.094 | 5.156 | −1.996 | held |  | 6, 6, 6 |
| As 32 | 0.016 | 5.060 | −1.902 | held |  | 6, 6, 6 |
| As 33 | 4.040 | 9.255 | 1.832 | held |  | 6, 6, 6 |
| As 34 | 0.081 | 9.259 | 1.832 | held |  | 6, 6, 6 |
| As 35 | 6.123 | 12.905 | 1.985 | held |  | 7, 7, 7 |
| As 36 | 2.057 | 12.827 | 2.030 | held |  | 7, 7, 7 |
| As 37 | 6.120 | 0.624 | 2.810 | held |  | 7, 7, 7 |
| As 38 | 2.059 | 0.643 | 2.814 | held |  | 7, 7, 7 |
| As 39 | 6.125 | 5.645 | 3.081 | held |  | 6, 6, 6 |
| As 40 | 2.066 | 5.598 | 3.085 | held |  | 6, 6, 6 |
| As 41 | 8.134 | 12.117 | 5.885 | 0.150 | +0.007 | 6, 5, 5 |
| As 42 | 4.136 | 12.116 | 5.874 | 0.148 | −0.012 | 6, 6, 6 |
| As 43 | 0.018 | 0.773 | 6.190 | 0.057 | −0.018 | 7, 6, 6 |
| As 44 | 4.104 | 0.765 | 6.197 | 0.052 | −0.015 | 7, 6, 6 |
| As 45 | 0.022 | 5.178 | 6.953 | 0.029 | −0.029 | 7, 4, 4 |
| As 46 | 4.113 | 5.198 | 6.952 | 0.034 | −0.031 | 7, 4, 4 |
| As 47 | 6.151 | 8.758 | 7.133 | 0.136 | +0.135 | 6, 4, 4 |
| As 48 | 2.043 | 8.656 | 7.216 | 0.126 | +0.125 | 6, 4, 4 |
| Sn 49 | 4.087 | 6.831 | −6.125 | 0.085 | +0.081 | 4, 4, 4 |
| Sn 50 | 6.101 | 10.001 | −5.371 | 0.064 | −0.036 | 4, 4, 4 |
| Sn 51 | 2.049 | 10.029 | −5.409 | 0.022 | +0.006 | 4, 4, 4 |
| Sn 52 | 6.156 | 3.824 | −5.383 | 0.145 | +0.019 | 4, 4, 4 |
| Sn 53 | 2.006 | 3.849 | −5.373 | 0.164 | +0.015 | 4, 4, 4 |
| Sn 54 | 0.022 | 7.055 | −3.675 | 0.033 | +0.032 | 4, 4, 4 |
| Sn 55 | 4.086 | 0.800 | −3.585 | 0.048 | +0.025 | 4, 4, 4 |
| Sn 56 | 0.027 | 0.811 | −3.578 | 0.068 | +0.045 | 4, 4, 4 |
| Sn 57 | 6.127 | 10.449 | 2.949 | held |  | 4, 4, 4 |
| Sn 58 | 0.025 | 13.601 | 3.621 | 0.057 | +0.034 | 4, 4, 4 |
| Sn 59 | 4.088 | 13.611 | 3.606 | 0.037 | +0.017 | 4, 4, 4 |
| Sn 60 | 0.057 | 7.284 | 3.673 | 0.046 | +0.045 | 4, 4, 4 |
| Sn 61 | 4.064 | 7.289 | 3.672 | 0.039 | +0.038 | 4, 4, 4 |
| Sn 62 | 2.054 | 10.507 | 5.359 | 0.150 | +0.009 | 4, 4, 4 |
| Sn 63 | 6.130 | 4.406 | 5.395 | 0.065 | −0.038 | 4, 4, 4 |
| Sn 64 | 2.072 | 4.373 | 5.475 | 0.023 | +0.014 | 4, 4, 4 |
| Cs 65 | 4.069 | 3.772 | −9.088 | 0.209 | +0.092 | 6, 3, 3 |
| Cs 66 | 6.181 | 11.694 | −8.612 | 0.448 | −0.379 | 8, 4, 4 |
| Cs 67 | 2.050 | 16.236 | −7.142 | 0.773 | −0.770 | 7, 4, 4 |
| Cs 68 | 6.117 | 16.301 | −7.033 | 0.815 | −0.801 | 7, 4, 4 |
| Cs 69 | 8.131 | 11.208 | −1.249 | held |  | 7, 7, 7 |
| Cs 70 | 4.073 | 11.273 | −1.174 | held |  | 7, 7, 7 |
| Cs 71 | 2.048 | 7.117 | −0.015 | held |  | 6, 6, 6 |
| Cs 72 | 6.137 | 7.180 | −0.003 | held |  | 6, 6, 6 |
| Cs 73 | 0.035 | 15.520 | 0.002 | held |  | 8, 8, 8 |
| Cs 74 | 4.083 | 15.538 | 0.003 | held |  | 8, 8, 8 |
| Cs 75 | 4.110 | 3.108 | 1.081 | held |  | 7, 7, 7 |
| Cs 76 | 0.029 | 3.094 | 1.158 | held |  | 7, 7, 7 |
| Cs 77 | 2.047 | 14.725 | 7.062 | 0.686 | −0.682 | 7, 4, 4 |
| Cs 78 | 6.143 | 14.717 | 7.045 | 0.789 | −0.774 | 7, 4, 4 |
| Cs 79 | 4.085 | 10.580 | 9.099 | 0.178 | +0.121 | 6, 3, 3 |
| Cs 80 | 6.126 | 2.749 | 8.634 | 0.451 | −0.362 | 8, 4, 4 |

These are the cut slab's bonds that have an atom within 2 Å of the outermost ones, with the same pairs of atoms after relaxing.

| Bond | Count | Mean and range as cut (Å) | Relaxed (Å) |
| --- | --- | --- | --- |
| Al–As | 7 | 2.466 (2.46 to 2.47) | 2.464 (2.44 to 2.49) |
| Cs–As | 18 | 3.713 (3.45 to 3.94) | 3.544 (3.37 to 3.75) |
| Sn–As | 5 | 2.661 (2.65 to 2.68) | 2.654 (2.62 to 2.68) |

Over the orderings F1-1 and F1-3, which stand for 99% of the weight at 300 K, the lowest face in DFT averages 0.36 J/m², with a spread of 0.00. The weighted mean is (0.837 × 0.359 + 0.156 × 0.353)/0.993 = 0.358 J/m².

### Result

Of the 3 faces calculated in r²SCAN+rVV10, the lowest is (100) at 0.36 ± 0.01 J/m², with Cs outermost. Its cut breaks 26 Cs–As bonds in each surface cell. Making two such faces takes 2γ = 0.72 J/m², or 45 meV/Å². Next come (2 0 −1) at 0.52 ± 0.01 and (001) at roughly 0.53 J/m². PET-MAD gives 0.33, 0.53 and 0.50 for these. The error bars cover further relaxation, the thickness and the mesh. They don't cover the functional's own error. In PET-MAD the 12 faces run from 0.33 to 0.73 J/m².

By PET-MAD's energies the equilibrium crystal has the most area on (100) (40% of its area), (001) (26%) and (010) (24%), with a mean of 0.48 J/m².

### Limits

The faces are clean, in vacuum and at 0 K, and have the crystal's own composition. A rearrangement that one shake missed, a reconstruction in a larger cell, another termination or adsorbed molecules could lower them. The two sides of (001) differ, so its energy is their mean. In PET-MAD an atom moves over 2 Å on (010), which may be a reaction. DFT didn't check that, and the ranking depends on it. The (001) slab is polar and has lost the crystal's gap, so its γ may change with the thickness, and a real face would probably reconstruct or take up ions.

## Band edges against the vacuum of CsAlSnAs₂, polymorph F1

### Set-up

The slabs are cut from F1-1, the ordering of polymorph F1 that stands for the most weight at 300 K, 84%. The slabs are those of the surface energies, with the same indices.

A crystal's levels have no zero of their own, so a slab ties them to the vacuum. A thin slab's own levels are moved by its faces and by confinement, so the crystal's edges are carried into it instead, by the potential at the cores of the atoms in its middle. The ionisation energy runs from the valence top to the vacuum, and the electron affinity from the conduction bottom. Both depend on the face, through its dipole.

### The crystal

In r²SCAN+rVV10 on a 6×3×2 mesh, VASP printed the potential at each atom's core, and the levels at the k-points of the two edges:

```
 average (electrostatic) potential at core
       1 -80.0334       2 -80.1475       3 -80.1475       4 -80.0334       5 -38.0116
       6 -37.6796       7 -37.3284       8 -37.8573       9 -37.6796      10 -37.8573
      11 -37.3284      12 -38.0116      13 -82.8950      14 -82.8950      15 -82.9029
      16 -82.9029      17 -75.5689      18 -76.0101      19 -76.0101      20 -76.1515

 k-point     1 :       0.0000    0.0000    0.0000
  band No.  band energies     occupation 
    110       2.5258      2.00000
    111       2.6482      2.00000
    112       3.1210      2.00000
    113       4.4881      0.00000
    114       4.5280      0.00000
    115       4.7373      0.00000

 k-point    15 :       0.0000    0.3333    0.5000
  band No.  band energies     occupation 
    110       2.4343      2.00000
    111       2.7931      2.00000
    112       3.0632      2.00000
    113       4.1991      0.00000
    114       4.5040      0.00000
    115       4.7675      0.00000
```

The highest filled level is 3.121 eV and the lowest empty one 4.199, on the crystal's own zero. The band structure of this state, which has more k-points and is given with its DFT results, found its top 0.000 eV above the mesh's, so at 3.121 eV, and a gap of 0.992.

### The (100) face

The slab has 80 atoms in 2 repeats of the crystal, and as cut is 18.0 Å thick. No thicker one was run in DFT.

This is VASP's electrostatic energy of an electron, averaged over planes, on the slab's own zero. Each pair is a height above the slab's middle in Å and the energy in eV.

```
−16.68 2.606; −16.18 2.606; −15.68 2.607; −15.18 2.608; −14.68 2.609; −14.18 2.610; −13.68 2.612; −13.18 2.614; −12.68 2.617; −12.18 2.619; −11.68 2.622; −11.18 2.619; −10.68 2.594; −10.18 2.441; −9.68 1.789; −9.18 0.848; −8.68 0.755; −8.18 1.249; −7.68 −0.309; −7.18 −1.932; −6.68 −4.447; −6.18 −3.960; −5.68 −4.408; −5.18 −4.123; −4.68 −1.313; −4.18 −2.036; −3.68 −4.574; −3.18 −3.728; −2.68 −3.217; −2.18 −1.627; −1.68 −1.039; −1.18 −1.338; −0.68 −1.778; −0.18 −2.979; 0.32 −2.745; 0.82 −1.380; 1.32 −1.501; 1.82 −0.738; 2.32 −2.433; 2.82 −3.097; 3.32 −4.207; 3.82 −4.109; 4.32 −1.315; 4.82 −2.032; 5.32 −4.638; 5.82 −4.009; 6.32 −4.374; 6.82 −3.750; 7.32 −1.537; 7.82 0.311; 8.32 1.197; 8.82 0.661; 9.32 1.074; 9.82 2.031; 10.32 2.512; 10.82 2.606; 11.32 2.621; 11.82 2.621; 12.32 2.619; 12.82 2.616; 13.32 2.613; 13.82 2.611; 14.32 2.610; 14.82 2.608; 15.32 2.607; 15.82 2.607; 16.32 2.606; 16.82 2.606
```

The vacuum level, read 1.5 Å from the cell's edge, is 2.607 eV. It changes by 0.001 eV over the next 0.7 Å inward.

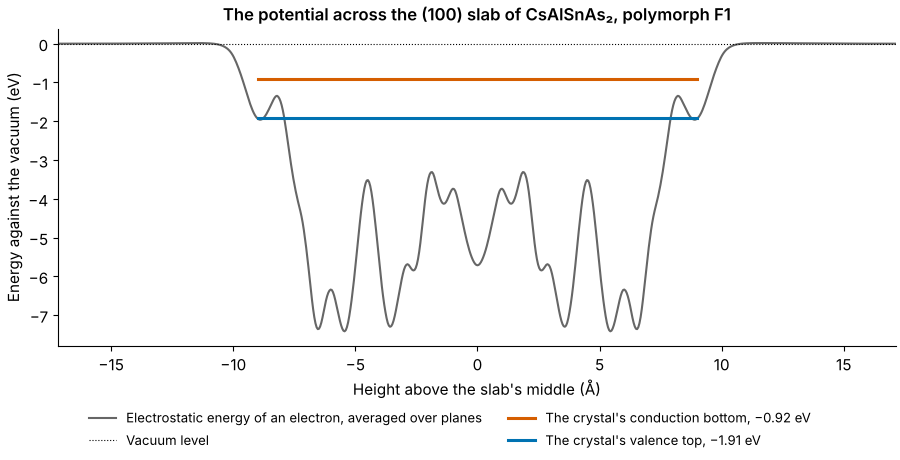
The potential across the (100) slab in r²SCAN+rVV10, with the crystal's band edges placed on it.

VASP printed the potential at each atom's core, and the levels at the k-points of the slab's highest filled one and its lowest empty one:

```
 average (electrostatic) potential at core
       1 -82.3449       2 -82.3008       3 -82.5675       4 -82.5758       5 -82.6870
       6 -82.6995       7 -82.4203       8 -82.4202       9 -82.4201      10 -82.4203
      11 -82.6869      12 -82.6995      13 -82.5758      14 -82.5674      15 -82.3449
      16 -82.3008      17 -39.9900      18 -39.9905      19 -40.0768      20 -40.0705
      21 -39.8330      22 -39.8410      23 -40.3843      24 -40.4537      25 -40.2879
      26 -40.3499      27 -39.8569      28 -39.8792      29 -40.4134      30 -40.4058
      31 -39.9880      32 -39.9743      33 -39.9881      34 -39.9743      35 -40.4057
      36 -40.4133      37 -39.8792      38 -39.8568      39 -40.3499      40 -40.2879
      41 -40.3844      42 -40.4539      43 -39.8330      44 -39.8410      45 -40.0770
      46 -40.0708      47 -39.9904      48 -39.9905      49 -85.1302      50 -85.1690
      51 -85.2470      52 -85.2533      53 -85.2222      54 -85.2176      55 -85.4308
      56 -85.4901      57 -85.4307      58 -85.4900      59 -85.2222      60 -85.2175
      61 -85.2534      62 -85.2468      63 -85.1689      64 -85.1302      65 -79.1115
      66 -79.2844      67 -78.9114      68 -78.8700      69 -78.4631      70 -78.4574
      71 -78.6665      72 -78.6725      73 -77.8926      74 -77.8610      75 -78.4632
      76 -78.4574      77 -78.8700      78 -78.9114      79 -79.1115      80 -79.2843

 k-point     1 :       0.0000    0.0000    0.0000
  band No.  band energies     occupation 
    446       0.4565      2.00000
    447       0.6120      2.00000
    448       0.7165      2.00000
    449       1.6364      0.00000
    450       1.7261      0.00000
    451       1.9652      0.00000
```

The potential at each atom's core, in eV, is compared with that at the same site of the crystal. The atoms marked as inner give the shift between the two zeros, and the others show how far the face's influence reaches.

| Atom | Height (Å) | In the slab | In the crystal | Shift | Inner |
| --- | --- | --- | --- | --- | --- |
| Cs 66 | −9.08 | −79.284 | −75.569 | −3.716 |  |
| Cs 65 | −8.63 | −79.112 | −76.151 | −2.960 |  |
| As 18 | −7.24 | −39.990 | −37.680 | −2.311 |  |
| As 17 | −7.23 | −39.990 | −37.680 | −2.310 |  |
| Cs 67 | −7.10 | −78.911 | −76.010 | −2.901 |  |
| Cs 68 | −7.01 | −78.870 | −76.010 | −2.860 |  |
| As 19 | −6.95 | −40.077 | −37.857 | −2.219 |  |
| As 20 | −6.95 | −40.071 | −37.857 | −2.213 |  |
| Al 1 | −6.39 | −82.345 | −80.033 | −2.311 |  |
| Al 2 | −6.38 | −82.301 | −80.033 | −2.267 |  |
| As 22 | −6.17 | −39.841 | −37.328 | −2.513 |  |
| As 21 | −6.17 | −39.833 | −37.328 | −2.505 |  |
| As 23 | −5.91 | −40.384 | −38.012 | −2.373 |  |
| As 24 | −5.89 | −40.454 | −38.012 | −2.442 |  |
| Sn 49 | −5.44 | −85.130 | −82.903 | −2.227 |  |
| Sn 50 | −5.39 | −85.169 | −82.903 | −2.266 |  |
| Sn 52 | −5.36 | −85.253 | −82.895 | −2.358 |  |
| Sn 51 | −5.35 | −85.247 | −82.895 | −2.352 |  |
| Al 3 | −5.08 | −82.567 | −80.147 | −2.420 |  |
| Al 4 | −5.03 | −82.576 | −80.147 | −2.428 |  |
| Al 6 | −3.91 | −82.700 | −80.147 | −2.552 |  |
| Al 5 | −3.91 | −82.687 | −80.147 | −2.540 |  |
| Sn 53 | −3.68 | −85.222 | −82.895 | −2.327 |  |
| Sn 54 | −3.68 | −85.218 | −82.895 | −2.323 |  |
| Sn 55 | −3.60 | −85.431 | −82.903 | −2.528 |  |
| Sn 56 | −3.58 | −85.490 | −82.903 | −2.587 |  |
| As 25 | −3.09 | −40.288 | −38.012 | −2.276 | yes |
| As 26 | −3.09 | −40.350 | −38.012 | −2.338 | yes |
| As 27 | −2.80 | −39.857 | −37.328 | −2.529 | yes |
| As 28 | −2.80 | −39.879 | −37.328 | −2.551 | yes |
| Al 7 | −2.68 | −82.420 | −80.033 | −2.387 | yes |
| Al 8 | −2.68 | −82.420 | −80.033 | −2.387 | yes |
| As 29 | −2.01 | −40.413 | −37.857 | −2.556 | yes |
| As 30 | −2.01 | −40.406 | −37.857 | −2.548 | yes |
| As 31 | −1.88 | −39.988 | −37.680 | −2.308 | yes |
| As 32 | −1.88 | −39.974 | −37.680 | −2.295 | yes |
| Cs 69 | −1.17 | −78.463 | −76.010 | −2.453 | yes |
| Cs 70 | −1.17 | −78.457 | −76.010 | −2.447 | yes |
| Cs 71 | 0.00 | −78.666 | −76.151 | −2.515 | yes |
| Cs 72 | 0.00 | −78.672 | −76.151 | −2.521 | yes |
| Cs 73 | 0.00 | −77.893 | −75.569 | −2.324 | yes |
| Cs 74 | 0.00 | −77.861 | −75.569 | −2.292 | yes |
| Cs 75 | 1.17 | −78.463 | −76.010 | −2.453 | yes |
| Cs 76 | 1.17 | −78.457 | −76.010 | −2.447 | yes |
| As 33 | 1.88 | −39.988 | −37.680 | −2.309 | yes |
| As 34 | 1.88 | −39.974 | −37.680 | −2.295 | yes |
| As 35 | 2.01 | −40.406 | −37.857 | −2.548 | yes |
| As 36 | 2.01 | −40.413 | −37.857 | −2.556 | yes |
| Al 9 | 2.68 | −82.420 | −80.033 | −2.387 | yes |
| Al 10 | 2.68 | −82.420 | −80.033 | −2.387 | yes |
| As 37 | 2.80 | −39.879 | −37.328 | −2.551 | yes |
| As 38 | 2.80 | −39.857 | −37.328 | −2.528 | yes |
| As 39 | 3.09 | −40.350 | −38.012 | −2.338 | yes |
| As 40 | 3.09 | −40.288 | −38.012 | −2.276 | yes |
| Sn 58 | 3.58 | −85.490 | −82.903 | −2.587 |  |
| Sn 57 | 3.60 | −85.431 | −82.903 | −2.528 |  |
| Sn 60 | 3.68 | −85.218 | −82.895 | −2.323 |  |
| Sn 59 | 3.68 | −85.222 | −82.895 | −2.327 |  |
| Al 11 | 3.91 | −82.687 | −80.147 | −2.539 |  |
| Al 12 | 3.91 | −82.700 | −80.147 | −2.552 |  |
| Al 13 | 5.03 | −82.576 | −80.147 | −2.428 |  |
| Al 14 | 5.08 | −82.567 | −80.147 | −2.420 |  |
| Sn 62 | 5.35 | −85.247 | −82.895 | −2.352 |  |
| Sn 61 | 5.36 | −85.253 | −82.895 | −2.358 |  |
| Sn 63 | 5.39 | −85.169 | −82.903 | −2.266 |  |
| Sn 64 | 5.44 | −85.130 | −82.903 | −2.227 |  |
| As 42 | 5.89 | −40.454 | −38.012 | −2.442 |  |
| As 41 | 5.91 | −40.384 | −38.012 | −2.373 |  |
| As 43 | 6.17 | −39.833 | −37.328 | −2.505 |  |
| As 44 | 6.17 | −39.841 | −37.328 | −2.513 |  |
| Al 16 | 6.38 | −82.301 | −80.033 | −2.267 |  |
| Al 15 | 6.39 | −82.345 | −80.033 | −2.311 |  |
| As 46 | 6.95 | −40.071 | −37.857 | −2.213 |  |
| As 45 | 6.95 | −40.077 | −37.857 | −2.220 |  |
| Cs 77 | 7.01 | −78.870 | −76.010 | −2.860 |  |
| Cs 78 | 7.10 | −78.911 | −76.010 | −2.901 |  |
| As 48 | 7.23 | −39.990 | −37.680 | −2.311 |  |
| As 47 | 7.24 | −39.990 | −37.680 | −2.311 |  |
| Cs 79 | 8.63 | −79.112 | −76.151 | −2.960 |  |
| Cs 80 | 9.08 | −79.284 | −75.569 | −3.715 |  |

The 28 inner atoms' mean shift is −2.422 eV, with a scatter of 0.102.

So the crystal's valence top lies at 3.121 + (−2.422) = 0.699 eV on the slab's zero. The ionisation energy is 2.607 − (0.699) = 1.908 eV. The electron affinity is that less the gap, 1.908 − 0.992 = 0.916 eV.

At each point of the relaxation the driver returned the mean vacuum level and the held cores' mean potential, in eV.

| Point | Vacuum | Cores | Difference |
| --- | --- | --- | --- |
| 1 | 2.574 | −57.071 | 59.645 |
| 2 | 2.607 | −57.104 | 59.711 |

For both energies the error in eV is 0.102 for the inner cores' scatter, 0.066 for the last step of the relaxation and 0.003 for the mesh, which combine as √(0.102² + 0.066² + 0.003²) = 0.122, with the mesh's taken from (001). The slab's highest filled level lies 0.02 eV above the crystal's valence top. Within the atoms' spheres it is 66% As p, 21% Sn p and 3% Al p, with 20% on the 20% of the atoms that lie within 2.5 Å of the outermost. The slab's lowest empty level lies 0.05 eV below the crystal's conduction bottom. Within the atoms' spheres it is 23% As s, 19% Sn p and 13% Cs s, with 26% on the 20% of the atoms that lie within 2.5 Å of the outermost.

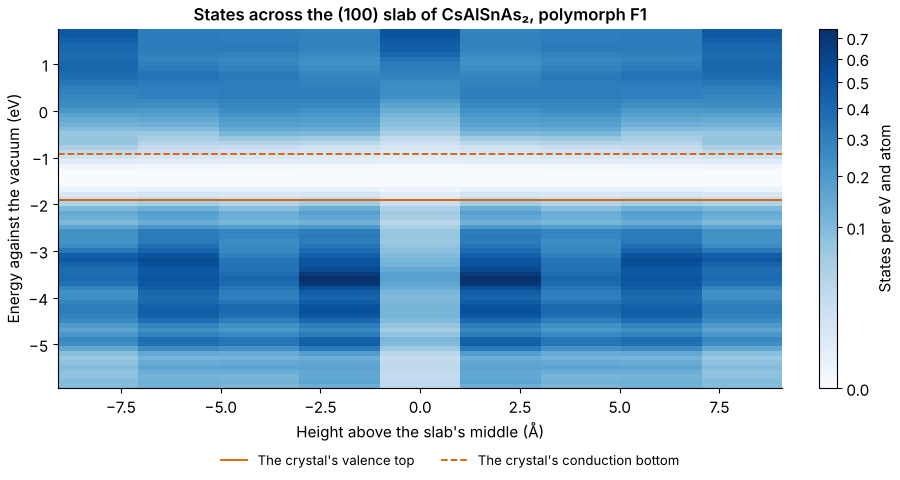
The density of states in slices across the (100) slab in r²SCAN+rVV10, counting only what lies within the atoms' spheres, with each atom shared between its two nearest slices. It comes from a 3×2×1 mesh with each level broadened by a Gaussian of 0.1 eV, so edges are blurred and a wide band can show false dips. The colour scale is stretched at its low end, so that faint states show.

These are the states per eV and atom near the edges, by slices of height in Å, for the upper half of the slab. Energies are in eV from the crystal's valence top.

| Energy | −1.0 to 1.0 | 1.0 to 3.0 | 3.0 to 5.0 | 5.0 to 7.1 | 7.1 to 9.1 |
| --- | --- | --- | --- | --- | --- |
| −2.38 | 0.114 | 0.531 | 0.398 | 0.455 | 0.310 |
| −2.18 | 0.105 | 0.455 | 0.343 | 0.406 | 0.277 |
| −1.98 | 0.112 | 0.464 | 0.305 | 0.417 | 0.233 |
| −1.78 | 0.156 | 0.690 | 0.393 | 0.489 | 0.363 |
| −1.58 | 0.173 | 0.681 | 0.382 | 0.496 | 0.386 |
| −1.38 | 0.121 | 0.520 | 0.353 | 0.536 | 0.424 |
| −1.18 | 0.099 | 0.451 | 0.299 | 0.506 | 0.453 |
| −0.98 | 0.075 | 0.343 | 0.255 | 0.365 | 0.248 |
| −0.78 | 0.072 | 0.324 | 0.274 | 0.321 | 0.226 |
| −0.58 | 0.050 | 0.203 | 0.184 | 0.212 | 0.161 |
| −0.38 | 0.050 | 0.151 | 0.127 | 0.167 | 0.124 |
| −0.18 | 0.046 | 0.132 | 0.090 | 0.125 | 0.101 |
| 0.02 | 0.007 | 0.024 | 0.017 | 0.026 | 0.017 |
| 0.22 | 0.001 | 0.002 | 0.001 | 0.001 | 0.001 |
| 0.42 | 0.000 | 0.000 | 0.000 | 0.000 | 0.000 |
| 0.62 | 0.000 | 0.000 | 0.000 | 0.000 | 0.000 |
| 0.82 | 0.002 | 0.002 | 0.003 | 0.003 | 0.004 |
| 1.02 | 0.005 | 0.008 | 0.011 | 0.014 | 0.026 |
| 1.22 | 0.016 | 0.034 | 0.038 | 0.038 | 0.075 |
| 1.42 | 0.049 | 0.102 | 0.109 | 0.069 | 0.071 |
| 1.62 | 0.087 | 0.174 | 0.181 | 0.129 | 0.123 |
| 1.82 | 0.111 | 0.205 | 0.217 | 0.174 | 0.170 |
| 2.02 | 0.164 | 0.258 | 0.268 | 0.237 | 0.244 |
| 2.22 | 0.234 | 0.307 | 0.313 | 0.297 | 0.279 |
| 2.42 | 0.244 | 0.299 | 0.307 | 0.303 | 0.313 |
| 2.62 | 0.282 | 0.285 | 0.327 | 0.351 | 0.375 |
| 2.82 | 0.307 | 0.242 | 0.287 | 0.321 | 0.415 |
| 3.02 | 0.352 | 0.239 | 0.271 | 0.285 | 0.392 |
| 3.22 | 0.451 | 0.288 | 0.318 | 0.317 | 0.409 |
| 3.42 | 0.480 | 0.293 | 0.310 | 0.311 | 0.439 |

### The (2 0 −1) face

The slab has 80 atoms in 2 repeats of the crystal, and as cut is 18.9 Å thick. No thicker one was run in DFT.

This is VASP's electrostatic energy of an electron, averaged over planes, on the slab's own zero. Each pair is a height above the slab's middle in Å and the energy in eV.

```
−17.12 3.349; −16.62 3.349; −16.12 3.349; −15.62 3.349; −15.12 3.350; −14.62 3.350; −14.12 3.350; −13.62 3.350; −13.12 3.351; −12.62 3.350; −12.12 3.349; −11.62 3.342; −11.12 3.304; −10.62 3.102; −10.12 2.465; −9.62 1.991; −9.12 1.743; −8.62 −0.181; −8.12 −3.378; −7.62 −4.856; −7.12 −4.013; −6.62 −3.788; −6.12 −2.913; −5.62 −1.868; −5.12 −3.098; −4.62 −3.449; −4.12 −4.133; −3.62 −2.465; −3.12 −3.480; −2.62 −2.932; −2.12 −2.901; −1.62 −3.220; −1.12 −4.606; −0.62 −2.418; −0.12 −1.001; 0.38 −1.347; 0.88 −3.953; 1.38 −4.068; 1.88 −2.871; 2.38 −2.786; 2.88 −3.381; 3.38 −2.927; 3.88 −3.174; 4.38 −4.142; 4.88 −3.099; 5.38 −2.532; 5.88 −2.018; 6.38 −3.726; 6.88 −3.688; 7.38 −4.673; 7.88 −4.323; 8.38 −1.805; 8.88 1.117; 9.38 1.908; 9.88 2.179; 10.38 2.832; 10.88 3.247; 11.38 3.331; 11.88 3.347; 12.38 3.350; 12.88 3.351; 13.38 3.351; 13.88 3.350; 14.38 3.350; 14.88 3.350; 15.38 3.349; 15.88 3.349; 16.38 3.349; 16.88 3.349
```

The vacuum level, read 1.5 Å from the cell's edge, is 3.349 eV. It changes by 0.000 eV over the next 0.7 Å inward.

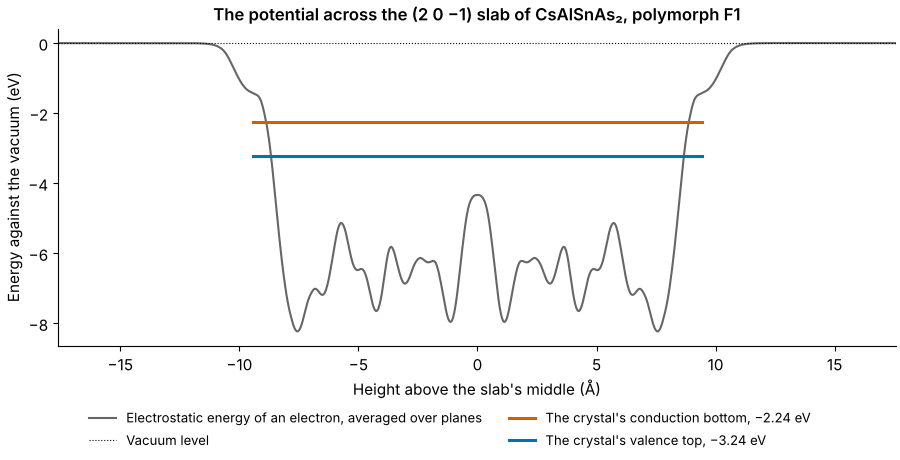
The potential across the (2 0 −1) slab in r²SCAN+rVV10, with the crystal's band edges placed on it.

VASP printed the potential at each atom's core, and the levels at the k-points of the slab's highest filled one and its lowest empty one:

```
 average (electrostatic) potential at core
       1 -83.1703       2 -83.1718       3 -83.0844       4 -83.0043       5 -82.8517
       6 -82.8507       7 -83.2535       8 -83.2532       9 -83.2536      10 -83.2533
      11 -82.8507      12 -82.8517      13 -83.0043      14 -83.0844      15 -83.1703
      16 -83.1718      17 -40.1036      18 -40.1086      19 -40.8071      20 -40.8311
      21 -40.5951      22 -40.5955      23 -40.7448      24 -40.7445      25 -40.8854
      26 -40.8734      27 -40.5532      28 -40.5594      29 -41.0032      30 -41.0038
      31 -40.4362      32 -40.4379      33 -40.4379      34 -40.4362      35 -41.0032
      36 -41.0038      37 -40.5533      38 -40.5594      39 -40.8734      40 -40.8854
      41 -40.7444      42 -40.7448      43 -40.5951      44 -40.5955      45 -40.8071
      46 -40.8310      47 -40.1087      48 -40.1036      49 -85.8223      50 -85.8543
      51 -85.6370      52 -85.6370      53 -85.8601      54 -85.8533      55 -85.9521
      56 -85.9528      57 -85.9521      58 -85.9528      59 -85.8601      60 -85.8532
      61 -85.6369      62 -85.6371      63 -85.8223      64 -85.8543      65 -79.6848
      66 -79.2837      67 -79.2921      68 -79.1436      69 -79.1668      70 -79.0106
      71 -79.0254      72 -78.4870      73 -78.4870      74 -79.0106      75 -79.0255
      76 -79.1437      77 -79.1668      78 -79.2837      79 -79.2921      80 -79.6848

 k-point     1 :       0.0000    0.0000    0.0000
  band No.  band energies     occupation 
    446      -0.1144      2.00000
    447      -0.0337      2.00000
    448       0.0759      2.00000
    449       1.3810      0.00000
    450       1.4510      0.00000
    451       1.4532      0.00000

 k-point     3 :       0.0000    0.5000    0.0000
  band No.  band energies     occupation 
    446      -0.0972      2.00000
    447      -0.0161      2.00000
    448       0.0102      2.00000
    449       1.2043      0.00000
    450       1.3515      0.00000
    451       1.4513      0.00000
```

The potential at each atom's core, in eV, is compared with that at the same site of the crystal. The atoms marked as inner give the shift between the two zeros, and the others show how far the face's influence reaches.

| Atom | Height (Å) | In the slab | In the crystal | Shift | Inner |
| --- | --- | --- | --- | --- | --- |
| Cs 65 | −9.62 | −79.685 | −75.569 | −4.116 |  |
| As 18 | −8.13 | −40.109 | −37.328 | −2.780 |  |
| As 17 | −8.13 | −40.104 | −37.328 | −2.775 |  |
| Al 1 | −7.93 | −83.170 | −80.147 | −3.023 |  |
| Al 2 | −7.93 | −83.172 | −80.147 | −3.024 |  |
| As 19 | −7.85 | −40.807 | −38.012 | −2.795 |  |
| As 20 | −7.76 | −40.831 | −38.012 | −2.819 |  |
| Cs 67 | −7.66 | −79.292 | −76.010 | −3.282 |  |
| Cs 66 | −7.65 | −79.284 | −76.010 | −3.274 |  |
| As 22 | −6.83 | −40.596 | −37.680 | −2.916 |  |
| As 21 | −6.83 | −40.595 | −37.680 | −2.916 |  |
| Sn 49 | −6.54 | −85.822 | −82.903 | −2.919 |  |
| Sn 50 | −6.47 | −85.854 | −82.903 | −2.951 |  |
| Sn 52 | −6.41 | −85.637 | −82.895 | −2.742 |  |
| Sn 51 | −6.41 | −85.637 | −82.895 | −2.742 |  |
| Al 3 | −5.46 | −83.084 | −80.033 | −3.051 |  |
| Al 4 | −5.45 | −83.004 | −80.033 | −2.971 |  |
| As 23 | −4.78 | −40.745 | −37.857 | −2.887 |  |
| As 24 | −4.78 | −40.745 | −37.857 | −2.887 |  |
| As 25 | −4.59 | −40.885 | −37.857 | −3.028 |  |
| As 26 | −4.59 | −40.873 | −37.857 | −3.016 |  |
| Cs 68 | −4.53 | −79.144 | −76.151 | −2.992 |  |
| Cs 69 | −4.52 | −79.167 | −76.151 | −3.015 |  |
| Al 5 | −4.07 | −82.852 | −80.033 | −2.818 |  |
| Al 6 | −4.07 | −82.851 | −80.033 | −2.817 |  |
| Sn 53 | −3.07 | −85.860 | −82.895 | −2.965 | yes |
| Sn 54 | −3.07 | −85.853 | −82.895 | −2.958 | yes |
| Sn 55 | −2.86 | −85.952 | −82.903 | −3.049 | yes |
| Sn 56 | −2.86 | −85.953 | −82.903 | −3.050 | yes |
| As 27 | −2.75 | −40.553 | −37.680 | −2.874 | yes |
| As 28 | −2.75 | −40.559 | −37.680 | −2.880 | yes |
| As 29 | −1.67 | −41.003 | −38.012 | −2.992 | yes |
| As 30 | −1.67 | −41.004 | −38.012 | −2.992 | yes |
| As 31 | −1.42 | −40.436 | −37.328 | −3.108 | yes |
| As 32 | −1.42 | −40.438 | −37.328 | −3.109 | yes |
| Cs 70 | −1.36 | −79.011 | −76.010 | −3.001 | yes |
| Cs 71 | −1.36 | −79.025 | −76.010 | −3.015 | yes |
| Al 7 | −1.02 | −83.254 | −80.147 | −3.106 | yes |
| Al 8 | −1.02 | −83.253 | −80.147 | −3.106 | yes |
| Cs 72 | 0.00 | −78.487 | −75.569 | −2.918 | yes |
| Cs 73 | 0.00 | −78.487 | −75.569 | −2.918 | yes |
| Al 9 | 1.02 | −83.254 | −80.147 | −3.106 | yes |
| Al 10 | 1.02 | −83.253 | −80.147 | −3.106 | yes |
| Cs 74 | 1.36 | −79.011 | −76.010 | −3.001 | yes |
| Cs 75 | 1.36 | −79.025 | −76.010 | −3.015 | yes |
| As 33 | 1.42 | −40.438 | −37.328 | −3.109 | yes |
| As 34 | 1.42 | −40.436 | −37.328 | −3.108 | yes |
| As 35 | 1.67 | −41.003 | −38.012 | −2.992 | yes |
| As 36 | 1.67 | −41.004 | −38.012 | −2.992 | yes |
| As 37 | 2.75 | −40.553 | −37.680 | −2.874 | yes |
| As 38 | 2.75 | −40.559 | −37.680 | −2.880 | yes |
| Sn 57 | 2.86 | −85.952 | −82.903 | −3.049 | yes |
| Sn 58 | 2.86 | −85.953 | −82.903 | −3.050 | yes |
| Sn 59 | 3.07 | −85.860 | −82.895 | −2.965 | yes |
| Sn 60 | 3.07 | −85.853 | −82.895 | −2.958 | yes |
| Al 11 | 4.07 | −82.851 | −80.033 | −2.817 |  |
| Al 12 | 4.07 | −82.852 | −80.033 | −2.818 |  |
| Cs 77 | 4.52 | −79.167 | −76.151 | −3.015 |  |
| Cs 76 | 4.53 | −79.144 | −76.151 | −2.992 |  |
| As 39 | 4.59 | −40.873 | −37.857 | −3.016 |  |
| As 40 | 4.59 | −40.885 | −37.857 | −3.028 |  |
| As 41 | 4.78 | −40.744 | −37.857 | −2.887 |  |
| As 42 | 4.78 | −40.745 | −37.857 | −2.887 |  |
| Al 13 | 5.45 | −83.004 | −80.033 | −2.971 |  |
| Al 14 | 5.46 | −83.084 | −80.033 | −3.051 |  |
| Sn 61 | 6.41 | −85.637 | −82.895 | −2.742 |  |
| Sn 62 | 6.41 | −85.637 | −82.895 | −2.742 |  |
| Sn 64 | 6.47 | −85.854 | −82.903 | −2.951 |  |
| Sn 63 | 6.54 | −85.822 | −82.903 | −2.919 |  |
| As 43 | 6.83 | −40.595 | −37.680 | −2.916 |  |
| As 44 | 6.83 | −40.596 | −37.680 | −2.916 |  |
| Cs 78 | 7.65 | −79.284 | −76.010 | −3.274 |  |
| Cs 79 | 7.66 | −79.292 | −76.010 | −3.282 |  |
| As 46 | 7.76 | −40.831 | −38.012 | −2.819 |  |
| As 45 | 7.85 | −40.807 | −38.012 | −2.795 |  |
| Al 16 | 7.93 | −83.172 | −80.147 | −3.024 |  |
| Al 15 | 7.93 | −83.170 | −80.147 | −3.023 |  |
| As 48 | 8.13 | −40.104 | −37.328 | −2.775 |  |
| As 47 | 8.13 | −40.109 | −37.328 | −2.780 |  |
| Cs 80 | 9.62 | −79.685 | −75.569 | −4.116 |  |

The 30 inner atoms' mean shift is −3.008 eV, with a scatter of 0.078.

So the crystal's valence top lies at 3.121 + (−3.008) = 0.113 eV on the slab's zero. The ionisation energy is 3.349 − (0.113) = 3.236 eV. The electron affinity is that less the gap, 3.236 − 0.992 = 2.244 eV.

At each point of the relaxation the driver returned the mean vacuum level and the held cores' mean potential, in eV.

| Point | Vacuum | Cores | Difference |
| --- | --- | --- | --- |
| 1 | 3.294 | −65.998 | 69.292 |
| 2 | 3.349 | −66.043 | 69.392 |

For both energies the error in eV is 0.078 for the inner cores' scatter, 0.100 for the last step of the relaxation and 0.003 for the mesh, which combine as √(0.078² + 0.100² + 0.003²) = 0.127, with the mesh's taken from (001). The slab's highest filled level lies 0.04 eV below the crystal's valence top. Within the atoms' spheres it is 68% As p, 18% Sn p and 4% Al p, with 25% on the 22% of the atoms that lie within 2.5 Å of the outermost. The slab's lowest empty level lies 0.10 eV above the crystal's conduction bottom. Within the atoms' spheres it is 24% Sn p, 23% As s and 12% As p, with 7% on the 22% of the atoms that lie within 2.5 Å of the outermost.

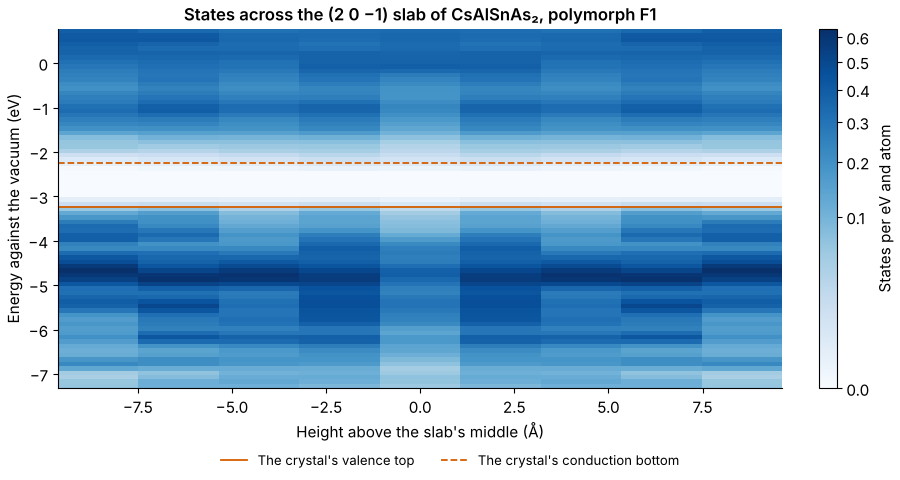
The density of states in slices across the (2 0 −1) slab in r²SCAN+rVV10, counting only what lies within the atoms' spheres, with each atom shared between its two nearest slices. It comes from a 3×2×1 mesh with each level broadened by a Gaussian of 0.1 eV, so edges are blurred and a wide band can show false dips. The colour scale is stretched at its low end, so that faint states show.

These are the states per eV and atom near the edges, by slices of height in Å, for the upper half of the slab. Energies are in eV from the crystal's valence top.

| Energy | −1.1 to 1.1 | 1.1 to 3.2 | 3.2 to 5.3 | 5.3 to 7.5 | 7.5 to 9.6 |
| --- | --- | --- | --- | --- | --- |
| −2.44 | 0.256 | 0.432 | 0.297 | 0.316 | 0.188 |
| −2.24 | 0.299 | 0.462 | 0.320 | 0.505 | 0.374 |
| −2.04 | 0.280 | 0.457 | 0.281 | 0.347 | 0.356 |
| −1.84 | 0.257 | 0.449 | 0.353 | 0.382 | 0.318 |
| −1.64 | 0.345 | 0.559 | 0.594 | 0.622 | 0.536 |
| −1.44 | 0.376 | 0.505 | 0.569 | 0.514 | 0.636 |
| −1.24 | 0.266 | 0.385 | 0.413 | 0.372 | 0.473 |
| −1.04 | 0.271 | 0.370 | 0.282 | 0.314 | 0.330 |
| −0.84 | 0.220 | 0.347 | 0.176 | 0.196 | 0.252 |
| −0.64 | 0.121 | 0.263 | 0.189 | 0.342 | 0.380 |
| −0.44 | 0.079 | 0.147 | 0.127 | 0.227 | 0.335 |
| −0.24 | 0.064 | 0.143 | 0.100 | 0.194 | 0.182 |
| −0.04 | 0.025 | 0.061 | 0.040 | 0.074 | 0.058 |
| 0.16 | 0.001 | 0.002 | 0.002 | 0.002 | 0.002 |
| 0.36 | 0.000 | 0.000 | 0.000 | 0.000 | 0.000 |
| 0.56 | 0.000 | 0.000 | 0.000 | 0.000 | 0.000 |
| 0.76 | 0.000 | 0.000 | 0.000 | 0.000 | 0.000 |
| 0.96 | 0.004 | 0.005 | 0.003 | 0.002 | 0.001 |
| 1.16 | 0.017 | 0.028 | 0.021 | 0.015 | 0.014 |
| 1.36 | 0.034 | 0.059 | 0.057 | 0.052 | 0.061 |
| 1.56 | 0.070 | 0.108 | 0.100 | 0.103 | 0.079 |
| 1.76 | 0.135 | 0.230 | 0.191 | 0.202 | 0.199 |
| 1.96 | 0.174 | 0.271 | 0.229 | 0.271 | 0.258 |
| 2.16 | 0.228 | 0.357 | 0.326 | 0.391 | 0.330 |
| 2.36 | 0.211 | 0.312 | 0.286 | 0.327 | 0.274 |
| 2.56 | 0.188 | 0.242 | 0.233 | 0.271 | 0.236 |
| 2.76 | 0.216 | 0.266 | 0.217 | 0.268 | 0.209 |
| 2.96 | 0.271 | 0.311 | 0.253 | 0.290 | 0.255 |
| 3.16 | 0.385 | 0.383 | 0.303 | 0.316 | 0.290 |
| 3.36 | 0.361 | 0.369 | 0.341 | 0.352 | 0.342 |

### The (001) face

The slab has 20 atoms in 1 repeat of the crystal, and as cut is 13.1 Å thick. No thicker one was run in DFT.

This is VASP's electrostatic energy of an electron, averaged over planes, on the slab's own zero. Each pair is a height above the slab's middle in Å and the energy in eV.

```
−14.23 4.330; −13.73 4.330; −13.23 4.330; −12.73 4.330; −12.23 4.330; −11.73 4.330; −11.23 4.330; −10.73 4.329; −10.23 4.326; −9.73 4.317; −9.23 4.285; −8.73 4.178; −8.23 3.821; −7.73 2.616; −7.23 −0.980; −6.73 −5.915; −6.23 −5.889; −5.73 −2.734; −5.23 0.403; −4.73 0.449; −4.23 −2.425; −3.73 −5.141; −3.23 −4.057; −2.73 −3.277; −2.23 −2.430; −1.73 −2.403; −1.23 −3.680; −0.73 −4.214; −0.23 −5.205; 0.27 −4.227; 0.77 −0.863; 1.27 −0.422; 1.77 −2.429; 2.27 −7.279; 2.77 −7.422; 3.27 −3.226; 3.77 1.050; 4.27 1.101; 4.77 −2.933; 5.27 −7.882; 5.77 −9.158; 6.27 −8.388; 6.77 −3.747; 7.27 −0.008; 7.77 2.203; 8.27 2.817; 8.77 2.992; 9.27 3.041; 9.77 3.055; 10.27 3.059; 10.77 3.059; 11.27 3.059; 11.77 3.059; 12.27 3.059; 12.77 3.059; 13.27 3.059; 13.77 3.058; 14.27 3.058
```

The vacuum level, read 1.5 Å from the cell's edge, is 4.330 eV below the slab and 3.059 above it. It changes by 0.000 eV over the next 0.7 Å inward.

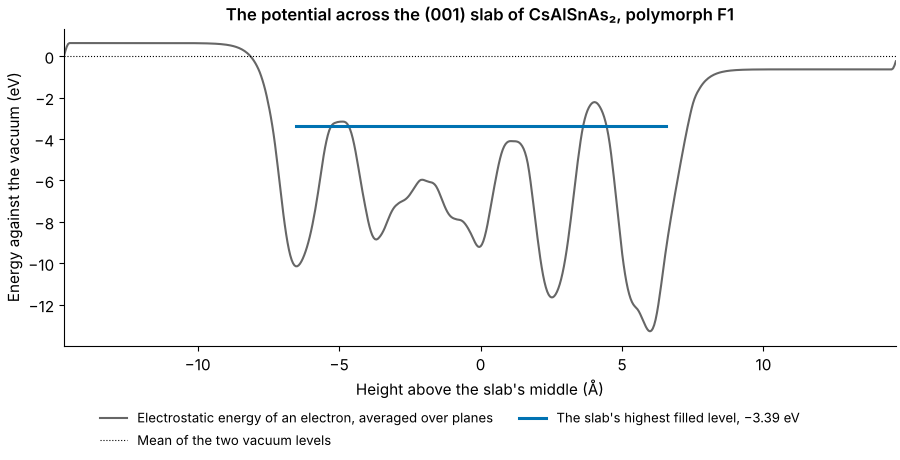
The potential across the (001) slab in r²SCAN+rVV10, with the slab's own highest filled level. The step at the cell's edge is the dipole correction.

VASP printed the potential at each atom's core, and the levels at the k-points of the slab's highest filled one and its lowest empty one:

```
 average (electrostatic) potential at core
       1 -82.6103       2 -83.1740       3 -84.1764       4 -84.5716       5 -39.9910
       6 -40.4485       7 -40.5452       8 -40.5894       9 -41.3460      10 -41.4139
      11 -41.8563      12 -41.5167      13 -85.0375      14 -85.5269      15 -86.0295
      16 -86.5093      17 -79.2890      18 -78.4345      19 -79.7779      20 -80.3396

 k-point     6 :       0.1667    0.3333    0.0000
  band No.  band energies     occupation 
    110      -0.6398      2.00000
    111       0.0701      2.00000
    112       0.3081      1.81242
    113       1.0612      0.00000
    114       1.4196      0.00000
    115       1.8344      0.00000

 k-point     5 :       0.0000    0.3333    0.0000
  band No.  band energies     occupation 
    110       0.0093      2.00000
    111       0.0596      2.00000
    112       0.2147      2.00000
    113       0.3621      0.21879
    114       0.9855      0.00000
    115       1.1241      0.00000
```

The potential at each atom's core, in eV, is compared with that at the same site of the crystal. The atoms marked as inner give the shift between the two zeros, and the others show how far the face's influence reaches.

| Atom | Height (Å) | In the slab | In the crystal | Shift | Inner |
| --- | --- | --- | --- | --- | --- |
| Sn 13 | −6.74 | −85.037 | −82.903 | −2.135 |  |
| As 5 | −6.32 | −39.991 | −37.857 | −2.134 |  |
| Cs 17 | −6.20 | −79.289 | −76.010 | −3.279 |  |
| As 6 | −4.55 | −40.449 | −38.012 | −2.437 |  |
| Al 1 | −3.92 | −82.610 | −80.033 | −2.577 |  |
| Sn 14 | −3.23 | −85.527 | −82.895 | −2.632 |  |
| As 7 | −3.09 | −40.545 | −37.680 | −2.866 |  |
| Cs 18 | −1.88 | −78.434 | −75.569 | −2.866 | yes |
| Sn 15 | −0.64 | −86.029 | −82.895 | −3.135 | yes |
| As 8 | −0.62 | −40.589 | −37.680 | −2.910 | yes |
| Al 2 | 0.16 | −83.174 | −80.033 | −3.141 | yes |
| As 9 | 0.70 | −41.346 | −38.012 | −3.334 | yes |
| Cs 19 | 2.35 | −79.778 | −76.010 | −3.768 | yes |
| As 10 | 2.64 | −41.414 | −37.857 | −3.557 |  |
| Sn 16 | 2.74 | −86.509 | −82.903 | −3.606 |  |
| Al 3 | 5.20 | −84.176 | −80.147 | −4.029 |  |
| As 11 | 5.52 | −41.856 | −37.328 | −4.528 |  |
| Cs 20 | 5.72 | −80.340 | −76.151 | −4.188 |  |
| Al 4 | 6.40 | −84.572 | −80.147 | −4.424 |  |
| As 12 | 6.54 | −41.517 | −37.328 | −4.188 |  |

The 6 inner atoms' mean shift is −3.192 eV, with a scatter of 0.089 about a slope that, if it went on, would drop 1.43 eV from the middle to a side.

No band edges are taken from this face, since its two sides differ, and its middle holds a field of about 0.2 V/Å, in a slab 13 Å thick. Its own highest filled level lies 4.02 and 2.75 eV under the vacuum below and above.

### The hybrid's correction

A semilocal functional usually puts a crystal's filled levels too high and its gap too narrow. The effect of the hybrid HSE06 is found on a thin slab of 20 atoms cut on (100) and relaxed in PET-MAD, and on the crystal. Each is run in both functionals at one geometry, cutoff (500 eV) and mesh, so that those errors cancel. The slab gives the move of the valence top against the vacuum, and the crystal the change of the gap.

The thin slab in r²SCAN+rVV10, with its cycles, its levels at the two edges and its planar average:

```
       N       E                     dE             d eps       ncg     rms          rms(c)
DAV:   1    -0.350611117093E+03   -0.35061E+03   -0.60760E+00   915   0.134E+01    0.507E+00
DAV:   2    -0.350647240126E+03   -0.36123E-01   -0.65466E-01  1470   0.411E+00    0.433E+00
DAV:   3    -0.350626519226E+03    0.20721E-01   -0.59812E-02  1575   0.111E+00    0.335E+00
DAV:   4    -0.350619044879E+03    0.74743E-02   -0.10274E-01  1395   0.144E+00    0.105E+00
DAV:   5    -0.350621920523E+03   -0.28756E-02   -0.32387E-02  1380   0.607E-01    0.589E-01
DAV:   6    -0.350621488357E+03    0.43217E-03   -0.32776E-03  1320   0.317E-01    0.471E-01
DAV:   7    -0.350621354190E+03    0.13417E-03   -0.99871E-04  1230   0.170E-01    0.265E-01
DAV:   8    -0.350621392908E+03   -0.38718E-04   -0.54389E-04  1350   0.150E-01    0.119E-01
DAV:   9    -0.350621425762E+03   -0.32854E-04   -0.41005E-04  1245   0.128E-01    0.696E-02
DAV:  10    -0.350621600391E+03   -0.17463E-03   -0.12306E-04  1140   0.744E-02    0.504E-02
DAV:  11    -0.350621830489E+03   -0.23010E-03   -0.74792E-05   780   0.561E-02    0.447E-02
DAV:  12    -0.350622273401E+03   -0.44291E-03   -0.19051E-04   885   0.560E-02    0.195E-02
DAV:  13    -0.350622603011E+03   -0.32961E-03   -0.13440E-04   825   0.551E-02    0.182E-02
DAV:  14    -0.350622966584E+03   -0.36357E-03   -0.16508E-04  1125   0.412E-02    0.191E-02
DAV:  15    -0.350623173211E+03   -0.20663E-03   -0.49762E-05   690   0.282E-02    0.164E-02
DAV:  16    -0.350623309738E+03   -0.13653E-03   -0.31176E-05   795   0.240E-02    0.945E-03
DAV:  17    -0.350623474764E+03   -0.16503E-03   -0.35037E-05   660   0.256E-02    0.619E-03
DAV:  18    -0.350623574024E+03   -0.99260E-04   -0.22819E-05   750   0.233E-02    0.432E-03
DAV:  19    -0.350623639584E+03   -0.65560E-04   -0.74988E-06   600   0.235E-02    0.404E-03
DAV:  20    -0.350623695693E+03   -0.56109E-04   -0.12437E-05   705   0.217E-02    0.295E-03
DAV:  21    -0.350623740766E+03   -0.45073E-04   -0.10920E-05   690   0.232E-02    0.175E-03
DAV:  22    -0.350623758860E+03   -0.18094E-04   -0.30690E-06   675   0.181E-02    0.136E-03
DAV:  23    -0.350623770079E+03   -0.11219E-04   -0.16468E-06   585   0.177E-02    0.128E-03
DAV:  24    -0.350623775564E+03   -0.54847E-05   -0.10246E-06   675   0.157E-02
   1 F= -.35062378E+03 E0= -.35062378E+03  d E =-.120112E-13

 k-point     1 :       0.0000    0.0000    0.0000
  band No.  band energies     occupation 
    110      -0.9006      2.00000
    111      -0.6943      2.00000
    112      -0.3603      2.00000
    113       0.2527      0.00000
    114       0.7535      0.00000
    115       0.8641      0.00000

−12.19 1.648; −11.69 1.648; −11.19 1.648; −10.69 1.648; −10.19 1.648; −9.69 1.648; −9.19 1.647; −8.69 1.647; −8.19 1.646; −7.69 1.643; −7.19 1.636; −6.69 1.618; −6.19 1.549; −5.69 1.227; −5.19 0.127; −4.69 −0.596; −4.19 0.173; −3.69 1.214; −3.19 −0.354; −2.69 −2.593; −2.19 −4.996; −1.69 −4.912; −1.19 −5.033; −0.69 −5.067; −0.19 −3.973; 0.31 −4.010; 0.81 −4.830; 1.31 −4.859; 1.81 −5.094; 2.31 −5.467; 2.81 −2.841; 3.31 −1.403; 3.81 −0.637; 4.31 −0.097; 4.81 1.171; 5.31 1.869; 5.81 2.008; 6.31 2.035; 6.81 2.041; 7.31 2.043; 7.81 2.044; 8.31 2.044; 8.81 2.044; 9.31 2.044; 9.81 2.044; 10.31 2.044; 10.81 2.044; 11.31 2.044; 11.81 2.044; 12.31 2.045
```

The crystal in r²SCAN+rVV10:

```
       N       E                     dE             d eps       ncg     rms          rms(c)
DAV:   1    -0.354209124822E+03   -0.35421E+03   -0.59942E+00  1890   0.132E+01    0.466E+00
DAV:   2    -0.354222198848E+03   -0.13074E-01   -0.57587E-01  2955   0.425E+00    0.322E+00
DAV:   3    -0.354219675895E+03    0.25230E-02   -0.70426E-02  2865   0.121E+00    0.220E+00
DAV:   4    -0.354223517034E+03   -0.38411E-02   -0.19814E-02  2835   0.656E-01    0.383E-01
DAV:   5    -0.354223812307E+03   -0.29527E-03   -0.17040E-03  2895   0.301E-01    0.174E-01
DAV:   6    -0.354223772954E+03    0.39353E-04   -0.27049E-04  2640   0.114E-01    0.230E-02
DAV:   7    -0.354223745468E+03    0.27485E-04   -0.27562E-05  2025   0.522E-02    0.121E-02
DAV:   8    -0.354223714840E+03    0.30628E-04   -0.68405E-06  1215   0.321E-02    0.766E-03
DAV:   9    -0.354223716372E+03   -0.15320E-05   -0.18116E-06  1080   0.292E-02
   1 F= -.35422372E+03 E0= -.35422372E+03  d E =-.698855E-27

 k-point     1 :       0.0000    0.0000    0.0000
  band No.  band energies     occupation 
    110       2.5297      2.00000
    111       2.6497      2.00000
    112       3.1276      2.00000
    113       4.4947      0.00000
    114       4.5365      0.00000
    115       4.7422      0.00000

 k-point     4 :       0.0000    0.5000    0.0000
  band No.  band energies     occupation 
    110       2.4380      2.00000
    111       2.6011      2.00000
    112       3.0141      2.00000
    113       4.4867      0.00000
    114       4.5082      0.00000
    115       4.9095      0.00000
```

The thin slab in HSE06, with its cycles, its levels at the two edges and its planar average:

```
       N       E                     dE             d eps       ncg     rms          rms(c)
DAV:   1    -0.978043694975E+02   -0.97804E+02   -0.89599E+00  1170   0.235E+01    0.207E+01
DAV:   2    -0.978863113074E+02   -0.81942E-01   -0.55598E-01  1510   0.556E+00    0.222E+01
DAV:   3    -0.979877197181E+02   -0.10141E+00   -0.12597E-01  1350   0.351E+00    0.369E+01
DAV:   4    -0.978371142810E+02    0.15061E+00   -0.37891E-01  1200   0.684E+00    0.637E+00
DAV:   5    -0.978492861026E+02   -0.12172E-01   -0.73416E-02  1250   0.143E+00    0.411E+00
DAV:   6    -0.978562751591E+02   -0.69891E-02   -0.13948E-02  1430   0.685E-01    0.501E+00
DAV:   7    -0.978499548650E+02    0.63203E-02   -0.36933E-03  1270   0.612E-01    0.399E+00
DAV:   8    -0.978436811594E+02    0.62737E-02   -0.22542E-02  1160   0.105E+00    0.214E+00
DAV:   9    -0.978451139557E+02   -0.14328E-02   -0.11029E-02  1310   0.433E-01    0.132E+00
DAV:  10    -0.978454403689E+02   -0.32641E-03   -0.90441E-04  1550   0.156E-01    0.122E+00
DAV:  11    -0.978453792873E+02    0.61082E-04   -0.65178E-05  1320   0.105E-01    0.924E-01
DAV:  12    -0.978447763318E+02    0.60296E-03   -0.21633E-03  1350   0.248E-01    0.486E-01
DAV:  13    -0.978452983121E+02   -0.52198E-03   -0.33185E-03  1170   0.241E-01    0.229E-01
DAV:  14    -0.978450533707E+02    0.24494E-03   -0.39257E-04  1330   0.171E-01    0.179E-01
DAV:  15    -0.978449412035E+02    0.11217E-03   -0.49647E-04  1230   0.972E-02    0.159E-01
DAV:  16    -0.978450301370E+02   -0.88934E-04   -0.74733E-05  1210   0.650E-02    0.135E-01
DAV:  17    -0.978450784480E+02   -0.48311E-04   -0.33923E-04  1210   0.115E-01    0.129E-01
DAV:  18    -0.978451700104E+02   -0.91562E-04   -0.22153E-04   990   0.456E-02    0.105E-01
DAV:  19    -0.978451847355E+02   -0.14725E-04   -0.13336E-05   880   0.369E-02    0.675E-02
DAV:  20    -0.978452465071E+02   -0.61772E-04   -0.32126E-04  1260   0.943E-02    0.155E-02
DAV:  21    -0.978453278552E+02   -0.81348E-04   -0.17795E-04   980   0.369E-02    0.375E-02
DAV:  22    -0.978453189881E+02    0.88672E-05   -0.15731E-05   870   0.414E-02    0.218E-02
DAV:  23    -0.978453559776E+02   -0.36990E-04   -0.23233E-04  1220   0.741E-02    0.364E-02
DAV:  24    -0.978454023453E+02   -0.46368E-04   -0.68890E-05   900   0.321E-02    0.332E-02
DAV:  25    -0.978454125110E+02   -0.10166E-04   -0.17454E-06   590   0.173E-02    0.278E-02
DAV:  26    -0.978454113287E+02    0.11823E-05   -0.40678E-05   900   0.412E-02    0.172E-02
DAV:  27    -0.978454193651E+02   -0.80365E-05   -0.17508E-05   860   0.224E-02    0.116E-02
DAV:  28    -0.978454223256E+02   -0.29604E-05   -0.72075E-07   570   0.964E-03    0.108E-02
DAV:  29    -0.978454322329E+02   -0.99073E-05   -0.78623E-07   550   0.134E-02    0.879E-03
DAV:  30    -0.978454438215E+02   -0.11589E-04   -0.11480E-06   570   0.938E-03    0.447E-03
DAV:  31    -0.978454453415E+02   -0.15200E-05   -0.18591E-06   600   0.153E-02
   1 F= -.97845445E+02 E0= -.97845445E+02  d E =-.239221E-20

 k-point     1 :       0.0000    0.0000    0.0000
  band No.  band energies     occupation 
    110      -1.0980      2.00000
    111      -0.8849      2.00000
    112      -0.5073      2.00000
    113       0.2226      0.00000
    114       0.6506      0.00000
    115       0.9157      0.00000

−12.19 1.631; −11.69 1.631; −11.19 1.630; −10.69 1.630; −10.19 1.630; −9.69 1.630; −9.19 1.629; −8.69 1.629; −8.19 1.627; −7.69 1.625; −7.19 1.618; −6.69 1.599; −6.19 1.530; −5.69 1.211; −5.19 0.117; −4.69 −0.606; −4.19 0.167; −3.69 1.206; −3.19 −0.358; −2.69 −2.601; −2.19 −5.001; −1.69 −4.922; −1.19 −5.012; −0.69 −5.025; −0.19 −3.928; 0.31 −3.966; 0.81 −4.791; 1.31 −4.838; 1.81 −5.093; 2.31 −5.463; 2.81 −2.834; 3.31 −1.389; 3.81 −0.631; 4.31 −0.089; 4.81 1.175; 5.31 1.870; 5.81 2.010; 6.31 2.038; 6.81 2.044; 7.31 2.046; 7.81 2.047; 8.31 2.047; 8.81 2.047; 9.31 2.047; 9.81 2.047; 10.31 2.047; 10.81 2.048; 11.31 2.048; 11.81 2.048; 12.31 2.048
```

The crystal in HSE06:

```
       N       E                     dE             d eps       ncg     rms          rms(c)
DAV:   1    -0.100267130836E+03   -0.10027E+03   -0.88950E+00  2610   0.221E+01    0.275E+01
DAV:   2    -0.100327005112E+03   -0.59874E-01   -0.34101E-01  2700   0.311E+00    0.244E+01
DAV:   3    -0.100441091156E+03   -0.11409E+00   -0.94741E-01  2370   0.947E+00    0.257E+01
DAV:   4    -0.100293718409E+03    0.14737E+00   -0.23154E-01  2385   0.532E+00    0.969E-01
DAV:   5    -0.100295640811E+03   -0.19224E-02   -0.42104E-02  2595   0.102E+00    0.176E+00
DAV:   6    -0.100297489696E+03   -0.18489E-02   -0.23873E-03  3105   0.248E-01    0.218E+00
DAV:   7    -0.100296778605E+03    0.71109E-03   -0.40263E-04  2580   0.776E-02    0.230E+00
DAV:   8    -0.100301437885E+03   -0.46593E-02   -0.71435E-02  2670   0.131E+00    0.499E+00
DAV:   9    -0.100382309000E+03   -0.80871E-01   -0.20243E-01  2685   0.172E+00    0.950E+00
DAV:  10    -0.100316420938E+03    0.65888E-01   -0.46230E-02  2775   0.134E+00    0.398E+00
DAV:  11    -0.100297429768E+03    0.18991E-01   -0.37781E-01  2700   0.254E+00    0.429E+00
DAV:  12    -0.100305857139E+03   -0.84274E-02   -0.53034E-02  2460   0.988E-01    0.282E+00
DAV:  13    -0.100304796754E+03    0.10604E-02   -0.44624E-03  3000   0.315E-01    0.242E+00
DAV:  14    -0.100296889180E+03    0.79076E-02   -0.53561E-03  2775   0.360E-01    0.148E+00
DAV:  15    -0.100294081639E+03    0.28075E-02   -0.76837E-03  2745   0.303E-01    0.942E-01
DAV:  16    -0.100293602222E+03    0.47942E-03   -0.56426E-03  2790   0.250E-01    0.461E-01
DAV:  17    -0.100294070857E+03   -0.46863E-03   -0.20593E-03  3030   0.138E-01    0.216E-01
DAV:  18    -0.100294169855E+03   -0.98997E-04   -0.20087E-04  2010   0.519E-02    0.233E-01
DAV:  19    -0.100294250506E+03   -0.80651E-04   -0.56678E-05  1965   0.391E-02    0.161E-01
DAV:  20    -0.100294119163E+03    0.13134E-03   -0.25495E-05  2100   0.467E-02    0.137E-01
DAV:  21    -0.100294046529E+03    0.72635E-04   -0.47697E-05  2160   0.313E-02    0.160E-01
DAV:  22    -0.100294053079E+03   -0.65507E-05   -0.71955E-06  1515   0.190E-02    0.160E-01
DAV:  23    -0.100294027493E+03    0.25587E-04   -0.27941E-06  1185   0.175E-02    0.192E-01
DAV:  24    -0.100293877720E+03    0.14977E-03   -0.42598E-04  2550   0.926E-02    0.194E-01
DAV:  25    -0.100293980078E+03   -0.10236E-03   -0.61237E-04  2685   0.883E-02    0.183E-01
DAV:  26    -0.100293985920E+03   -0.58418E-05   -0.82425E-05  2010   0.456E-02    0.109E-01
DAV:  27    -0.100293977917E+03    0.80026E-05   -0.25268E-06  1260   0.223E-02    0.771E-02
DAV:  28    -0.100293941245E+03    0.36673E-04   -0.14065E-05  1680   0.259E-02    0.512E-02
DAV:  29    -0.100293925030E+03    0.16215E-04   -0.22771E-05  1965   0.265E-02    0.449E-02
DAV:  30    -0.100293924875E+03    0.15455E-06   -0.36290E-06  1305   0.174E-02
   1 F= -.10029392E+03 E0= -.10029392E+03  d E =-.393219E-21

 k-point     1 :       0.0000    0.0000    0.0000
  band No.  band energies     occupation 
    110       2.3373      2.00000
    111       2.4624      2.00000
    112       2.9977      2.00000
    113       4.6591      0.00000
    114       4.7024      0.00000
    115       4.8955      0.00000

 k-point     4 :       0.0000    0.5000    0.0000
  band No.  band energies     occupation 
    110       2.2777      2.00000
    111       2.4326      2.00000
    112       2.8585      2.00000
    113       4.6228      0.00000
    114       4.6609      0.00000
    115       5.0546      0.00000
```

| eV | r²SCAN+rVV10 | HSE06 |
| --- | --- | --- |
| Slab (4×1×1): vacuum level | 1.846 | 1.839 |
| Slab: highest filled level | −0.360 | −0.507 |
| Slab: their difference | 2.206 | 2.346 |
| Crystal (4×2×1): highest filled level | 3.128 | 2.998 |
| Crystal: lowest empty level | 4.487 | 4.623 |
| Crystal: gap on that mesh | 1.359 | 1.625 |

HSE06 changes the ionisation energy by 2.346 − 2.206 = +0.140 eV, and the gap by +0.266 eV, to 1.26. The electron affinity therefore changes by −0.126 eV. These changes are applied to every face, which assumes that the thin slab's levels respond as the crystal's do. As a test, the thin slab's own gap goes from 0.613 to 0.730 eV, a change that differs from the crystal's by 0.149 eV. That is taken as the error of the shift, though it tests the gap and not the valence top alone.

### The alignment

| Face | Ionisation energy, r²SCAN+rVV10 (eV) | Electron affinity (eV) | Ionisation energy, shifted by HSE06 (eV) | Electron affinity (eV) |
| --- | --- | --- | --- | --- |
| (100) | 1.91 | 0.92 | 2.05 | 0.79 |
| (2 0 −1) | 3.24 | 2.24 | 3.38 | 2.12 |

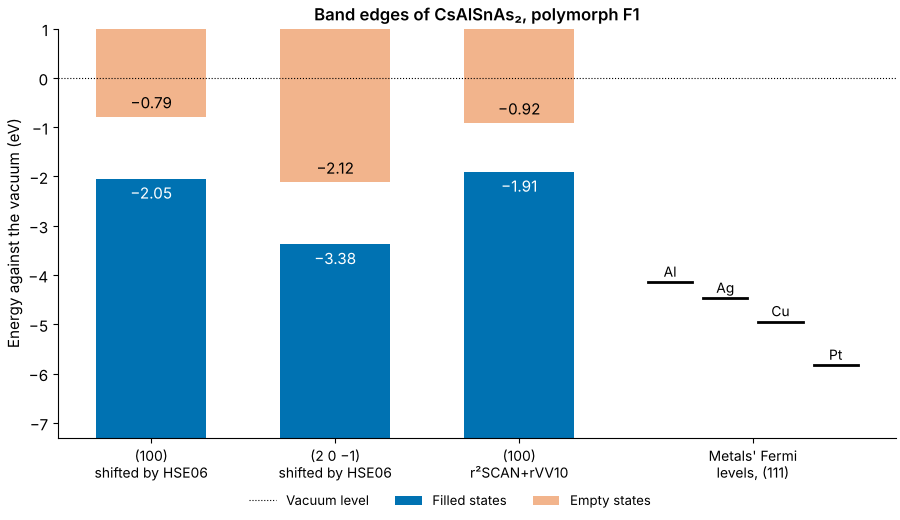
The band edges against the vacuum, face by face, beside the Fermi levels of metals as calculated in r²SCAN+rVV10.

In r²SCAN+rVV10 the (100) slab has no state as much as 0.15 eV inside the crystal's gap, on its k-mesh.

By the Schottky–Mott rule a metal of work function Φ has a barrier of Φ less the affinity for electrons, and of the ionisation energy less Φ for holes. A negative barrier means that carriers spill in. Real interfaces have states of their own, which draw the barriers toward a common value. The metals' work functions come from (111) slabs, calculated in r²SCAN+rVV10 by the same method. For each, the Fermi level and the planar average were:

```
Al, 9 layers, 20×20×1 mesh

 E-fermi :   4.0038     XC(G=0):  -7.6679     alpha+bet : -9.9940

−14.64 8.146; −13.14 8.146; −11.64 8.032; −10.14 3.371; −8.64 −3.695; −7.14 −11.490; −5.64 3.044; −4.14 −6.661; −2.64 −9.401; −1.14 3.188; 0.36 −9.142; 1.86 −6.858; 3.36 3.047; 4.86 −11.383; 6.36 −4.547; 7.86 2.814; 9.36 −13.411; 10.86 7.278; 12.36 8.130; 13.86 8.147; 15.36 8.145
```

So Al has 8.146 − (4.004) = 4.14 eV.

```
Ag, 9 layers, 20×20×1 mesh

 E-fermi :   3.0705     XC(G=0):  -8.9833     alpha+bet : -6.3007

−15.12 7.538; −13.62 7.537; −12.12 7.489; −10.62 5.384; −9.12 −10.134; −7.62 −4.396; −6.12 2.654; −4.62 −13.264; −3.12 0.235; −1.62 −0.237; −0.12 −13.071; 1.38 2.918; 2.88 −5.026; 4.38 −9.917; 5.88 3.656; 7.38 −9.875; 8.88 −4.741; 10.38 3.585; 11.88 7.450; 13.38 7.536; 14.88 7.538
```

So Ag has 7.538 − (3.070) = 4.47 eV.

```
Cu, 10 layers, 22×22×1 mesh

 E-fermi :   1.7365     XC(G=0):  -9.4817     alpha+bet : -7.3724

−14.81 6.679; −13.31 6.674; −11.81 6.627; −10.31 4.255; −8.81 −5.879; −7.31 −8.695; −5.81 −1.137; −4.31 0.255; −2.81 −7.567; −1.31 −7.301; 0.19 0.661; 1.69 −1.623; 3.19 −9.003; 4.69 −5.147; 6.19 1.355; 7.69 −3.765; 9.19 −9.046; 10.69 5.743; 12.19 6.656; 13.69 6.675; 15.19 6.680
```

So Cu has 6.679 − (1.736) = 4.94 eV.

```
Pt, 9 layers, 20×20×1 mesh

 E-fermi :   4.3449     XC(G=0): -10.1580     alpha+bet : -9.2344

−14.69 10.172; −13.19 10.170; −11.69 10.127; −10.19 6.765; −8.69 −10.223; −7.19 −10.721; −5.69 3.965; −4.19 −12.144; −2.69 −10.215; −1.19 3.995; 0.31 −12.902; 1.81 −9.117; 3.31 3.831; 4.81 −13.684; 6.31 −8.427; 7.81 4.113; 9.31 −14.334; 10.81 9.616; 12.31 10.164; 13.81 10.171; 15.31 10.172
```

So Pt has 10.172 − (4.345) = 5.83 eV.

The barriers are those on (100) in the HSE06-shifted levels, whose ionisation energy is 2.05 eV and affinity 0.79 eV. Another face's differ as its edges do.

| Metal | Φ on (111) (eV) | Barrier for electrons (eV) | Barrier for holes (eV) |
| --- | --- | --- | --- |
| Al | 4.14 | 3.35 | −2.09 |
| Ag | 4.47 | 3.68 | −2.42 |
| Cu | 4.94 | 4.15 | −2.90 |
| Pt | 5.83 | 5.04 | −3.78 |

### Other orderings of this polymorph

#### F1-3

It stands for 16% of the weight at 300 K. For its crystal VASP printed:

```
 average (electrostatic) potential at core
       1 -80.0241       2 -80.0418       3 -80.1566       4 -80.1582       5 -80.0334
       6 -80.1533       7 -80.1486       8 -80.0370       9 -38.0248      10 -37.4320
      11 -37.3307      12 -38.0600      13 -37.9127      14 -37.8575      15 -37.3403
      16 -37.8059      17 -38.0343      18 -37.6674      19 -37.3332      20 -37.8632
      21 -37.9131      22 -37.8604      23 -37.3350      24 -37.8091      25 -82.9139
      26 -82.9067      27 -82.9080      28 -82.9042      29 -82.8783      30 -82.9147
      31 -82.9065      32 -82.9096      33 -75.5915      34 -75.9923      35 -76.0058
      36 -76.1735      37 -75.6070      38 -75.9827      39 -76.0126      40 -76.1746

 k-point     1 :       0.0000    0.0000    0.0000
  band No.  band energies     occupation 
    222       2.5595      2.00000
    223       2.6470      2.00000
    224       3.1105      2.00000
    225       4.4771      0.00000
    226       4.5315      0.00000
    227       4.6752      0.00000

 k-point     8 :       0.0000    0.3333    0.5000
  band No.  band energies     occupation 
    222       2.4222      2.00000
    223       2.7927      2.00000
    224       3.0670      2.00000
    225       4.1917      0.00000
    226       4.5185      0.00000
    227       4.6883      0.00000
```

With the k-points of its band structure as well, its valence top is 3.111 eV, and its gap is 1.081 eV.

##### The (011) face of F1-3

The slab has 80 atoms in 2 repeats of the crystal, and as cut is 18.0 Å thick. No thicker one was run in DFT.

This is VASP's electrostatic energy of an electron, averaged over planes, on the slab's own zero. Each pair is a height above the slab's middle in Å and the energy in eV.

```
−16.69 2.523; −16.19 2.523; −15.69 2.524; −15.19 2.524; −14.69 2.525; −14.19 2.526; −13.69 2.527; −13.19 2.528; −12.69 2.529; −12.19 2.530; −11.69 2.529; −11.19 2.523; −10.69 2.493; −10.19 2.335; −9.69 1.683; −9.19 0.750; −8.69 0.615; −8.19 0.979; −7.69 −0.532; −7.19 −2.009; −6.69 −4.267; −6.19 −4.169; −5.69 −5.006; −5.19 −4.368; −4.69 −1.275; −4.19 −1.516; −3.69 −4.403; −3.19 −4.012; −2.69 −3.449; −2.19 −1.704; −1.69 −1.192; −1.19 −1.230; −0.69 −1.656; −0.19 −2.954; 0.31 −2.869; 0.81 −1.517; 1.31 −1.472; 1.81 −0.529; 2.31 −2.153; 2.81 −3.084; 3.31 −4.671; 3.81 −4.300; 4.31 −1.168; 4.81 −1.340; 5.31 −4.246; 5.81 −4.154; 6.31 −4.457; 6.81 −3.669; 7.31 −1.464; 7.81 0.517; 8.31 1.388; 8.81 0.782; 9.31 1.124; 9.81 2.072; 10.31 2.586; 10.81 2.692; 11.31 2.712; 11.81 2.716; 12.31 2.717; 12.81 2.716; 13.31 2.715; 13.81 2.714; 14.31 2.713; 14.81 2.712; 15.31 2.712; 15.81 2.711; 16.31 2.711; 16.81 2.711
```

The vacuum level, read 1.5 Å from the cell's edge, is 2.524 eV below the slab and 2.711 above it. It changes by 0.001 eV over the next 0.7 Å inward.

VASP printed the potential at each atom's core, and the levels at the k-points of the slab's highest filled one and its lowest empty one:

```
 average (electrostatic) potential at core
       1 -82.4288       2 -82.6548       3 -82.6515       4 -82.7837       5 -82.7612
       6 -82.4607       7 -82.4756       8 -82.4848       9 -82.3728      10 -82.6363
      11 -82.6446      12 -82.5282      13 -82.5085      14 -82.3121      15 -82.2669
      16 -82.2223      17 -40.3159      18 -40.3217      19 -40.3693      20 -40.1702
      21 -39.9282      22 -39.9261      23 -40.5449      24 -40.4816      25 -40.2191
      26 -40.1626      27 -39.9485      28 -39.9280      29 -40.4695      30 -40.4794
      31 -39.8048      32 -40.0465      33 -40.1589      34 -40.1666      35 -40.5589
      36 -40.3736      37 -39.8369      38 -39.8058      39 -40.3019      40 -40.2443
      41 -40.1409      42 -40.2167      43 -39.7687      44 -39.7774      45 -40.0008
      46 -39.9971      47 -39.6291      48 -39.9046      49 -85.2177      50 -85.2572
      51 -85.2228      52 -85.3536      53 -85.3475      54 -85.2772      55 -85.5644
      56 -85.5051      57 -85.2296      58 -85.3839      59 -85.4417      60 -85.1786
      61 -85.1741      62 -85.1781      63 -85.1085      64 -85.0646      65 -79.4159
      66 -79.2295      67 -79.0074      68 -78.9634      69 -78.4598      70 -78.4654
      71 -77.9067      72 -77.9221      73 -78.6959      74 -78.7000      75 -78.4525
      76 -78.4461      77 -78.7819      78 -78.7989      79 -79.2090      80 -79.0405

 k-point     1 :       0.0000    0.0000    0.0000
  band No.  band energies     occupation 
    446       0.4626      2.00000
    447       0.5795      2.00000
    448       0.7313      2.00000
    449       1.5482      0.00000
    450       1.7293      0.00000
    451       1.9183      0.00000
```

The potential at each atom's core, in eV, is compared with that at the same site of the crystal. The atoms marked as inner give the shift between the two zeros, and the others show how far the face's influence reaches.

| Atom | Height (Å) | In the slab | In the crystal | Shift | Inner |
| --- | --- | --- | --- | --- | --- |
| Cs 65 | −9.09 | −79.416 | −75.591 | −3.824 |  |
| Cs 66 | −8.61 | −79.230 | −76.175 | −3.055 |  |
| As 18 | −7.29 | −40.322 | −37.913 | −2.409 |  |
| As 17 | −7.28 | −40.316 | −37.913 | −2.403 |  |
| Cs 67 | −7.14 | −79.007 | −76.013 | −2.995 |  |
| Cs 68 | −7.03 | −78.963 | −76.006 | −2.958 |  |
| As 19 | −6.99 | −40.369 | −38.060 | −2.309 |  |
| As 20 | −6.93 | −40.170 | −37.863 | −2.307 |  |
| Al 1 | −6.37 | −82.429 | −80.037 | −2.392 |  |
| As 21 | −6.16 | −39.928 | −37.340 | −2.588 |  |
| As 22 | −6.15 | −39.926 | −37.335 | −2.591 |  |
| Sn 49 | −6.13 | −85.218 | −82.904 | −2.313 |  |
| As 24 | −5.93 | −40.482 | −38.034 | −2.447 |  |
| As 23 | −5.91 | −40.545 | −38.025 | −2.520 |  |
| Sn 51 | −5.41 | −85.223 | −82.906 | −2.316 |  |
| Sn 52 | −5.38 | −85.354 | −82.914 | −2.440 |  |
| Sn 53 | −5.37 | −85.347 | −82.915 | −2.433 |  |
| Sn 50 | −5.37 | −85.257 | −82.907 | −2.350 |  |
| Al 3 | −5.06 | −82.651 | −80.153 | −2.498 |  |
| Al 2 | −5.01 | −82.655 | −80.157 | −2.498 |  |
| Al 4 | −3.90 | −82.784 | −80.158 | −2.626 |  |
| Al 5 | −3.89 | −82.761 | −80.149 | −2.613 |  |
| Sn 54 | −3.68 | −85.277 | −82.878 | −2.399 |  |
| Sn 55 | −3.59 | −85.564 | −82.908 | −2.656 |  |
| Sn 56 | −3.58 | −85.505 | −82.910 | −2.596 |  |
| Al 6 | −3.46 | −82.461 | −80.042 | −2.419 |  |
| As 25 | −3.12 | −40.219 | −37.806 | −2.413 | yes |
| As 26 | −3.11 | −40.163 | −37.809 | −2.353 | yes |
| As 27 | −2.78 | −39.949 | −37.331 | −2.618 | yes |
| As 28 | −2.78 | −39.928 | −37.333 | −2.595 | yes |
| Al 7 | −2.71 | −82.476 | −80.024 | −2.451 | yes |
| Al 8 | −2.71 | −82.485 | −80.033 | −2.451 | yes |
| As 29 | −2.01 | −40.469 | −37.858 | −2.612 | yes |
| As 30 | −2.01 | −40.479 | −37.860 | −2.619 | yes |
| As 31 | −2.00 | −39.805 | −37.432 | −2.373 | yes |
| As 32 | −1.90 | −40.047 | −37.667 | −2.379 | yes |
| Cs 69 | −1.25 | −78.460 | −75.983 | −2.477 | yes |
| Cs 70 | −1.17 | −78.465 | −75.992 | −2.473 | yes |
| Cs 71 | −0.01 | −77.907 | −75.607 | −2.300 | yes |
| Cs 72 | 0.00 | −77.922 | −75.591 | −2.331 | yes |
| Cs 73 | 0.00 | −78.696 | −76.175 | −2.521 | yes |
| Cs 74 | 0.00 | −78.700 | −76.174 | −2.526 | yes |
| Cs 75 | 1.08 | −78.453 | −76.013 | −2.440 | yes |
| Cs 76 | 1.16 | −78.446 | −76.006 | −2.440 | yes |
| As 33 | 1.83 | −40.159 | −37.913 | −2.246 | yes |
| As 34 | 1.83 | −40.167 | −37.913 | −2.254 | yes |
| As 35 | 1.99 | −40.559 | −38.060 | −2.499 | yes |
| As 36 | 2.03 | −40.374 | −37.863 | −2.510 | yes |
| Al 9 | 2.70 | −82.373 | −80.037 | −2.336 | yes |
| As 37 | 2.81 | −39.837 | −37.340 | −2.497 | yes |
| As 38 | 2.81 | −39.806 | −37.335 | −2.471 | yes |
| Sn 57 | 2.95 | −85.230 | −82.904 | −2.325 | yes |
| As 39 | 3.08 | −40.302 | −38.025 | −2.277 | yes |
| As 40 | 3.08 | −40.244 | −38.034 | −2.210 | yes |
| Sn 59 | 3.61 | −85.442 | −82.906 | −2.535 |  |
| Sn 58 | 3.62 | −85.384 | −82.907 | −2.477 |  |
| Sn 61 | 3.67 | −85.174 | −82.915 | −2.259 |  |
| Sn 60 | 3.67 | −85.179 | −82.914 | −2.265 |  |
| Al 10 | 3.92 | −82.636 | −80.157 | −2.480 |  |
| Al 11 | 3.93 | −82.645 | −80.153 | −2.491 |  |
| Al 12 | 5.05 | −82.528 | −80.158 | −2.370 |  |
| Al 13 | 5.11 | −82.508 | −80.149 | −2.360 |  |
| Sn 62 | 5.36 | −85.178 | −82.878 | −2.300 |  |
| Sn 63 | 5.39 | −85.109 | −82.908 | −2.201 |  |
| Sn 64 | 5.47 | −85.065 | −82.910 | −2.155 |  |
| Al 14 | 5.61 | −82.312 | −80.042 | −2.270 |  |
| As 42 | 5.87 | −40.217 | −37.809 | −2.408 |  |
| As 41 | 5.88 | −40.141 | −37.806 | −2.335 |  |
| As 43 | 6.19 | −39.769 | −37.331 | −2.438 |  |
| As 44 | 6.20 | −39.777 | −37.333 | −2.444 |  |
| Al 16 | 6.36 | −82.222 | −80.033 | −2.189 |  |
| Al 15 | 6.37 | −82.267 | −80.024 | −2.243 |  |
| As 46 | 6.95 | −39.997 | −37.860 | −2.137 |  |
| As 45 | 6.95 | −40.001 | −37.858 | −2.143 |  |
| Cs 78 | 7.05 | −78.799 | −75.992 | −2.807 |  |
| Cs 77 | 7.06 | −78.782 | −75.983 | −2.799 |  |
| As 47 | 7.13 | −39.629 | −37.432 | −2.197 |  |
| As 48 | 7.22 | −39.905 | −37.667 | −2.237 |  |
| Cs 80 | 8.63 | −79.040 | −76.174 | −2.867 |  |
| Cs 79 | 9.10 | −79.209 | −75.607 | −3.602 |  |

The 28 inner atoms' mean shift is −2.429 eV, with a scatter of 0.102 about a slope that, if it went on, would drop 0.21 eV from the middle to a side.

So the crystal's valence top lies at 3.111 + (−2.429) = 0.682 eV on the slab's zero. The ionisation energy is 2.617 − (0.682) = 1.935 eV, as the mean of 1.84 below and 2.03 above. The electron affinity is that less the gap, 1.935 − 1.081 = 0.854 eV.

At each point of the relaxation the driver returned the mean vacuum level and the held cores' mean potential, in eV.

| Point | Vacuum | Cores | Difference |
| --- | --- | --- | --- |
| 1 | 2.560 | −57.169 | 59.729 |
| 2 | 2.618 | −57.218 | 59.836 |

For both energies the error in eV is 0.102 for the inner cores' scatter, 0.211 for the field inside and 0.107 for the last step of the relaxation, which combine as √(0.102² + 0.211² + 0.107²) = 0.258. The slab's highest filled level lies 0.05 eV above the crystal's valence top. Within the atoms' spheres it is 65% As p, 21% Sn p and 3% Al p, with 21% on the 20% of the atoms that lie within 2.5 Å of the outermost. The slab's lowest empty level lies 0.21 eV below the crystal's conduction bottom. Within the atoms' spheres it is 21% As s, 18% Sn p and 15% Cs s, with 32% on the 20% of the atoms that lie within 2.5 Å of the outermost.

These are the states per eV and atom near the edges, by slices of height in Å. Energies are in eV from the crystal's valence top.

| Energy | −9.1 to −7.1 | −7.1 to −5.1 | −5.1 to −3.0 | −3.0 to −1.0 | −1.0 to 1.0 | 1.0 to 3.0 | 3.0 to 5.1 | 5.1 to 7.1 | 7.1 to 9.1 |
| --- | --- | --- | --- | --- | --- | --- | --- | --- | --- |
| −2.35 | 0.304 | 0.466 | 0.378 | 0.522 | 0.103 | 0.492 | 0.353 | 0.403 | 0.278 |
| −2.15 | 0.284 | 0.424 | 0.299 | 0.435 | 0.105 | 0.515 | 0.384 | 0.427 | 0.318 |
| −1.95 | 0.317 | 0.485 | 0.319 | 0.539 | 0.129 | 0.514 | 0.321 | 0.401 | 0.255 |
| −1.75 | 0.407 | 0.523 | 0.395 | 0.739 | 0.163 | 0.658 | 0.384 | 0.458 | 0.330 |
| −1.55 | 0.380 | 0.510 | 0.356 | 0.603 | 0.157 | 0.658 | 0.383 | 0.509 | 0.384 |
| −1.35 | 0.449 | 0.579 | 0.377 | 0.536 | 0.111 | 0.487 | 0.350 | 0.515 | 0.387 |
| −1.15 | 0.241 | 0.388 | 0.261 | 0.388 | 0.093 | 0.475 | 0.333 | 0.549 | 0.484 |
| −0.95 | 0.203 | 0.323 | 0.227 | 0.320 | 0.075 | 0.382 | 0.270 | 0.402 | 0.311 |
| −0.75 | 0.207 | 0.305 | 0.240 | 0.305 | 0.067 | 0.296 | 0.232 | 0.289 | 0.223 |
| −0.55 | 0.095 | 0.149 | 0.121 | 0.140 | 0.048 | 0.252 | 0.228 | 0.270 | 0.211 |
| −0.35 | 0.153 | 0.209 | 0.129 | 0.190 | 0.051 | 0.135 | 0.123 | 0.147 | 0.113 |
| −0.15 | 0.048 | 0.066 | 0.041 | 0.067 | 0.042 | 0.180 | 0.127 | 0.157 | 0.135 |
| 0.05 | 0.008 | 0.011 | 0.007 | 0.012 | 0.008 | 0.036 | 0.025 | 0.035 | 0.025 |
| 0.25 | 0.000 | 0.001 | 0.000 | 0.001 | 0.001 | 0.003 | 0.002 | 0.003 | 0.002 |
| 0.45 | 0.000 | 0.000 | 0.000 | 0.000 | 0.000 | 0.000 | 0.000 | 0.000 | 0.000 |
| 0.65 | 0.001 | 0.001 | 0.000 | 0.000 | 0.000 | 0.000 | 0.000 | 0.000 | 0.000 |
| 0.85 | 0.021 | 0.012 | 0.008 | 0.006 | 0.002 | 0.002 | 0.002 | 0.002 | 0.002 |
| 1.05 | 0.058 | 0.025 | 0.015 | 0.012 | 0.006 | 0.009 | 0.010 | 0.011 | 0.019 |
| 1.25 | 0.057 | 0.045 | 0.063 | 0.056 | 0.019 | 0.028 | 0.029 | 0.028 | 0.060 |
| 1.45 | 0.113 | 0.111 | 0.141 | 0.129 | 0.057 | 0.100 | 0.098 | 0.055 | 0.067 |
| 1.65 | 0.163 | 0.160 | 0.181 | 0.179 | 0.093 | 0.181 | 0.178 | 0.110 | 0.109 |
| 1.85 | 0.236 | 0.227 | 0.200 | 0.188 | 0.129 | 0.240 | 0.217 | 0.149 | 0.153 |
| 2.05 | 0.276 | 0.280 | 0.241 | 0.223 | 0.172 | 0.287 | 0.257 | 0.186 | 0.213 |
| 2.25 | 0.347 | 0.331 | 0.301 | 0.306 | 0.238 | 0.310 | 0.286 | 0.233 | 0.241 |
| 2.45 | 0.402 | 0.364 | 0.285 | 0.261 | 0.249 | 0.318 | 0.305 | 0.269 | 0.282 |
| 2.65 | 0.420 | 0.355 | 0.270 | 0.236 | 0.293 | 0.302 | 0.302 | 0.281 | 0.330 |
| 2.85 | 0.454 | 0.341 | 0.267 | 0.237 | 0.344 | 0.307 | 0.309 | 0.307 | 0.414 |
| 3.05 | 0.431 | 0.325 | 0.264 | 0.247 | 0.394 | 0.319 | 0.306 | 0.282 | 0.393 |
| 3.25 | 0.476 | 0.375 | 0.315 | 0.285 | 0.452 | 0.334 | 0.324 | 0.278 | 0.373 |
| 3.45 | 0.482 | 0.318 | 0.263 | 0.265 | 0.500 | 0.364 | 0.346 | 0.309 | 0.435 |

Over the lowest such faces of the orderings F1-1 and F1-3, which stand for 99% of the weight at 300 K, the ionisation energy averages 2.05 eV with a spread of 0.01, and the affinity 0.78 eV with a spread of 0.02, with the same correction from HSE06 for each. The weighted means are (0.837 × 2.048 + 0.156 × 2.076)/0.993 = 2.052 and (0.837 × 0.790 + 0.156 × 0.728)/0.993 = 0.780 eV.

### Wall times

VASP, r²SCAN+rVV10: the crystal of 20 atoms on a 6×3×2 mesh took 12 minutes on a machine with 16 CPU cores. VASP, HSE06 and r²SCAN+rVV10 together: the crystal of 20 atoms on a 4×2×1 mesh took 36 minutes on a machine with 60 CPU cores. VASP, HSE06 and r²SCAN+rVV10 together: the thin slab of 20 atoms on a 4×1×1 mesh took 20 minutes on half of a machine with 60 CPU cores.

### Result

On (100), the lowest of the faces that give band edges in DFT, the ionisation energy is 2.05 ± 0.19 eV and the electron affinity 0.79 ± 0.19 eV in the HSE06-shifted levels, with a gap of 1.26 eV. The error in eV is 0.102 for the inner cores' scatter, 0.066 for the last step of the relaxation, 0.003 for the mesh and 0.149 for the hybrid's shift, which combine as √(0.102² + 0.066² + 0.003² + 0.149²) = 0.192, and leaves out the functional's own. In r²SCAN+rVV10 they are 1.91 and 0.92 eV, which shows how much the functional matters. In the HSE06-shifted levels they are 3.38 and 2.12 eV on (2 0 −1).

By the Schottky–Mott rule, which ignores the interface's own states, the barrier for electrons from Al is 3.35 eV, and that for holes from Pt is none. Water's redox levels weren't simulated, so nothing is claimed about splitting it.

### Limits

The faces are clean and in vacuum. Water, adsorbates or another termination add dipoles, which would move these levels. Spin–orbit coupling is left out, and would move an edge that lies on a heavy element. (001) gives no band edges, since its two sides differ, and its middle holds a field of about 0.2 V/Å, in a slab 13 Å thick.

## Adsorption of small molecules on CsAlSnAs₂, polymorph F1

### Set-up

The slabs are cut from F1-1, the ordering of polymorph F1 that stands for the most weight at 300 K, 84%. Its indices are those of the surface energies.

The adsorption energy is E = E_both − E_slab − E_molecule, which is negative where the molecule binds. It bears on how the crystal takes to air, and on its use as a sensor or a catalyst.

The face is (100), on its best cut. It is in a slab of 80 atoms whose surface cell is 8.13 by 16.65 Å at 90.0°, with one molecule in it. The sites are searched in PET-MAD, an open machine-learned potential trained on r²SCAN, with the D3 dispersion correction added. In each try the molecule is turned at random, lowered at a random place until it touches, and relaxed together with 18 of the slab's atoms. Those over 4 Å under the top are held. Water is also started split, as OH and H. A molecule counts as split if its own bonds have changed. After each try the molecule is taken away and the face relaxed again. If that lies over 0.05 eV under the clean face, the molecule has also set off a change of the face, and E_slab is the changed face's energy. A try doesn't count if it gains over 6 eV, if it only swaps an H with the slab, or if the molecule or a piece of it ends over 4.5 Å from the slab.

### The search

PET-MAD returned −360.7212 eV for the clean slab, and the following for the molecules alone.

| Molecule | Energy (eV) | Bonds (Å) |
| --- | --- | --- |
| H₂O | −15.3019 | O–H 0.96, O–H 0.96 |
| CO₂ | −24.7570 | C–O 1.16, C–O 1.16 |
| CO | −16.0395 | O–C 1.13 |
| NH₃ | −20.7768 | N–H 1.01, N–H 1.01, N–H 1.01 |

#### H₂O

The contacts are the shortest distance from each of the molecule's elements to the slab, and name the molecule's atom first. The height is its mean above the face's outermost atom.

| Started | Ended | Energy (eV) | E_slab (eV) | Adsorption energy (eV) | Its bonds (Å) | Closest contacts (Å) | Height (Å) | Face's largest move (Å) | Counts |
| --- | --- | --- | --- | --- | --- | --- | --- | --- | --- |
| whole | whole | −376.8200 | −360.7212 | −0.797 | O–H 0.97, O–H 0.99 | H–As 2.35, O–Cs 3.08 | −1.48 | 1.38 | yes |
| whole | whole | −376.6813 | −360.7212 | −0.658 | O–H 0.96, O–H 1.00 | H–As 2.28, O–Cs 3.23 | −0.16 | 0.15 | yes |
| split | whole | −376.6811 | −360.7212 | −0.658 | O–H 0.96, O–H 1.00 | H–As 2.29, O–Cs 3.24 | −0.07 | 0.14 | yes |
| whole | whole | −376.6807 | −360.7212 | −0.658 | O–H 0.96, O–H 1.00 | H–As 2.28, O–As 3.26 | −0.07 | 0.18 | yes |
| split | whole | −376.6605 | −360.7212 | −0.637 | O–H 0.96, O–H 0.99 | H–As 2.31, O–Cs 3.22 | −0.29 | 2.87 | yes |
| split | whole | −376.6479 | −360.7212 | −0.625 | O–H 0.96, O–H 0.98 | H–As 2.40, O–Cs 3.21 | 0.21 | 0.99 | yes |
| whole | whole | −376.6039 | −360.7212 | −0.581 | O–H 0.96, O–H 0.98 | H–As 2.35, O–As 3.33 | −0.26 | 0.18 | yes |
| whole | whole | −376.5904 | −360.7212 | −0.567 | O–H 0.96, O–H 0.98 | H–As 2.55, O–Cs 2.99 | 1.02 | 0.10 | yes |
| whole | whole | −376.5896 | −360.7212 | −0.566 | O–H 0.96, O–H 0.97 | H–As 2.62, O–Cs 2.95 | 1.08 | 0.18 | yes |
| whole | whole | −376.5890 | −360.7212 | −0.566 | O–H 0.96, O–H 0.97 | H–As 2.60, O–Cs 2.95 | 1.07 | 0.17 | yes |
| whole | whole | −376.5597 | −360.7212 | −0.537 | O–H 0.96, O–H 0.98 | H–As 2.54, O–Cs 3.03 | 1.05 | 0.13 | yes |
| whole | whole | −376.4873 | −360.7212 | −0.464 | O–H 0.97, O–H 0.97 | H–As 2.59, O–As 3.51 | −0.17 | 0.08 | yes |
| split | whole | −376.4838 | −360.7212 | −0.461 | O–H 0.96, O–H 0.98 | H–As 2.47, O–Cs 3.05 | 0.91 | 0.11 | yes |
| whole | whole | −376.4336 | −360.7212 | −0.410 | O–H 0.96, O–H 0.96 | O–Cs 3.10, H–Cs 3.54 | 2.55 | 0.08 | yes |
| whole | whole | −376.4213 | −360.7212 | −0.398 | O–H 0.96, O–H 0.96 | O–Cs 3.12, H–Cs 3.54 | 2.93 | 0.06 | yes |
| whole | whole | −376.3915 | −360.7212 | −0.368 | O–H 0.96, O–H 0.96 | O–Cs 3.12, H–Cs 3.58 | 2.55 | 0.11 | yes |
| split | whole | −376.3617 | −360.7212 | −0.339 | O–H 0.96, O–H 0.96 | O–Cs 3.16, H–Cs 3.66 | 2.61 | 0.08 | yes, though still falling |
| whole | whole | −376.3429 | −360.7212 | −0.320 | O–H 0.96, O–H 0.96 | O–Cs 3.30, H–Cs 3.71 | 1.85 | 0.10 | yes |
| whole | whole | −376.2134 | −360.7212 | −0.190 | O–H 0.96, O–H 0.96 | O–Cs 3.20, H–Cs 3.74 | 1.16 | 0.06 | yes |
| split | split | −376.1212 | −360.7212 | −0.098 | O–H 0.96 | H–As 1.54, O–Cs 2.81 | −0.63 | 0.80 | yes |
| split | split | −375.5228 | −360.7212 | 0.500 | O–H 0.96 | H–As 1.56, O–Cs 2.85 | −0.53 | 1.02 | yes |
| split | split | −375.3041 | −360.7212 | 0.719 | O–H 0.96 | O–Cs 2.77, H–Cs 2.91 | 0.54 | 1.28 | yes |
| split | split | −375.2221 | −360.7212 | 0.801 | O–H 0.96 | O–Cs 2.70, H–Cs 2.85 | 0.45 | 4.11 | yes |
| split | split | −375.2186 | −360.7212 | 0.805 | O–H 0.96 | O–Cs 2.69, H–Cs 2.87 | 0.36 | 1.37 | yes |
| split | split | −374.2797 | −360.7212 | 1.743 | O–H 0.96 | H–As 1.52, O–As 1.97 | −0.69 | 0.49 | yes |
| split | split | −374.0034 | −360.7212 | 2.020 | O–H 0.95 | H–As 1.56, O–Cs 2.50 | −0.12 | 1.28 | yes |
| split | split | −373.2653 | −360.7212 | 2.758 | O–H 0.97 | O–As 1.83, H–As 2.31 | 0.29 | 0.46 | yes, though still falling |
| split | split | −372.7341 | −360.7212 | 3.289 | O–H 0.96 | O–Cs 2.49, H–Cs 2.53 | 0.74 | 1.59 | yes, though still falling |

#### CO₂

| Started | Ended | Energy (eV) | E_slab (eV) | Adsorption energy (eV) | Its bonds (Å) | Closest contacts (Å) | Height (Å) | Face's largest move (Å) | Counts |
| --- | --- | --- | --- | --- | --- | --- | --- | --- | --- |
| whole | whole | −386.0227 | −360.7212 | −0.545 | C–O 1.16, C–O 1.17 | O–Cs 4.40, C–Cs 5.33 | 4.11 | 0.10 | yes |
| whole | whole | −385.9363 | −360.7212 | −0.458 | C–O 1.16, C–O 1.16 | O–Cs 3.26, C–Cs 4.28 | 1.22 | 0.12 | yes |
| whole | whole | −385.9186 | −360.7212 | −0.440 | C–O 1.16, C–O 1.17 | O–Cs 3.78, C–Cs 4.45 | 4.02 | 0.09 | yes |
| whole | whole | −385.8916 | −360.7212 | −0.413 | C–O 1.16, C–O 1.16 | O–Cs 3.34, C–As 3.62 | 1.27 | 0.06 | yes |
| whole | whole | −385.8523 | −360.7212 | −0.374 | C–O 1.16, C–O 1.17 | O–Cs 3.76, C–Cs 4.54 | 3.39 | 0.12 | yes |
| whole | whole | −385.8515 | −360.7212 | −0.373 | C–O 1.16, C–O 1.17 | O–Cs 3.41, C–Cs 4.55 | 3.81 | 0.06 | yes |
| whole | whole | −385.8454 | −360.7212 | −0.367 | C–O 1.16, C–O 1.17 | C–Cs 4.02, O–Cs 4.03 | 3.16 | 0.10 | yes |
| whole | whole | −385.8186 | −360.7212 | −0.340 | C–O 1.16, C–O 1.16 | C–Cs 3.86, O–Cs 3.98 | 2.71 | 0.07 | yes |
| whole | whole | −385.7806 | −360.7212 | −0.302 | C–O 1.16, C–O 1.17 | C–As 3.70, O–As 3.74 | 0.93 | 0.05 | yes |
| whole | whole | −385.7340 | −360.7212 | −0.256 | C–O 1.20, C–O 1.21 | O–Cs 3.26, C–Cs 3.42 | 0.68 | 0.21 | yes |
| whole | whole | −385.6780 | −360.7212 | −0.200 | C–O 1.16, C–O 1.17 | O–Cs 4.47, C–Cs 5.62 | 3.13 | 0.05 | yes |
| whole | whole | −385.6735 | −360.7212 | −0.195 | C–O 1.17, C–O 1.17 | O–Cs 4.32, C–Cs 4.48 | 1.85 | 0.13 | yes |
| whole | whole | −385.6584 | −360.7212 | −0.180 | C–O 1.16, C–O 1.17 | O–Cs 3.47, C–Cs 3.87 | 1.06 | 0.16 | yes |
| whole | whole | −385.6333 | −360.7212 | −0.155 | C–O 1.17, C–O 1.17 | O–Cs 3.71, C–Cs 3.89 | 1.26 | 0.08 | yes |

#### CO

| Started | Ended | Energy (eV) | E_slab (eV) | Adsorption energy (eV) | Its bonds (Å) | Closest contacts (Å) | Height (Å) | Face's largest move (Å) | Counts |
| --- | --- | --- | --- | --- | --- | --- | --- | --- | --- |
| whole | whole | −376.9808 | −360.7212 | −0.220 | O–C 1.14 | C–Cs 3.32, O–Cs 3.81 | 0.49 | 0.07 | yes |
| whole | whole | −376.9536 | −360.7212 | −0.193 | O–C 1.14 | O–Cs 3.24, C–As 3.32 | 0.27 | 0.12 | yes |
| whole | whole | −376.9452 | −360.7212 | −0.185 | O–C 1.13 | C–Cs 3.47, O–As 3.98 | 1.50 | 0.11 | yes |
| whole | whole | −376.8997 | −360.7212 | −0.139 | O–C 1.13 | C–Cs 3.38, O–Cs 4.49 | 2.97 | 0.10 | yes |
| whole | whole | −376.8950 | −360.7212 | −0.134 | O–C 1.15 | C–Cs 3.25, O–Cs 3.58 | 0.55 | 0.21 | yes, though still falling |
| whole | whole | −376.8771 | −360.7212 | −0.117 | O–C 1.12 | C–Cs 3.39, O–Cs 4.49 | 2.29 | 0.12 | yes |
| whole | whole | −376.8740 | −360.7212 | −0.113 | O–C 1.13 | C–Cs 3.36, O–As 4.35 | 1.75 | 0.17 | yes |
| whole | whole | −376.8738 | −360.7212 | −0.113 | O–C 1.13 | C–As 3.58, O–As 4.19 | 1.26 | 0.09 | yes |
| whole | whole | −376.8662 | −360.7212 | −0.106 | O–C 1.13 | C–Cs 3.49, O–Cs 4.36 | 2.21 | 0.04 | yes |
| whole | whole | −376.8582 | −360.7212 | −0.098 | O–C 1.15 | C–Cs 3.30, O–Cs 4.24 | 1.20 | 0.10 | yes |
| whole | whole | −376.8458 | −360.7212 | −0.085 | O–C 1.13 | O–Cs 3.78, C–Cs 4.87 | 2.79 | 0.08 | yes, though still falling |
| whole | whole | −376.8211 | −360.7212 | −0.061 | O–C 1.13 | C–Cs 3.41, O–Cs 4.35 | 2.03 | 0.21 | yes |
| whole | whole | −376.8010 | −360.7212 | −0.040 | O–C 1.13 | C–Cs 3.52, O–Cs 4.00 | 2.52 | 0.12 | yes |
| whole | whole | −376.7022 | −360.7212 | 0.058 | O–C 1.14 | C–Cs 3.32, O–Cs 4.43 | 1.30 | 0.19 | yes, though still falling |

#### NH₃

| Started | Ended | Energy (eV) | E_slab (eV) | Adsorption energy (eV) | Its bonds (Å) | Closest contacts (Å) | Height (Å) | Face's largest move (Å) | Counts |
| --- | --- | --- | --- | --- | --- | --- | --- | --- | --- |
| whole | whole | −382.0607 | −360.7212 | −0.563 | N–H 1.01, N–H 1.02, N–H 1.02 | H–As 2.81, N–Cs 3.20 | 0.18 | 1.09 | yes |
| whole | whole | −381.9543 | −360.7212 | −0.456 | N–H 1.01, N–H 1.01, N–H 1.01 | N–Cs 3.18, H–As 3.25 | 1.41 | 0.09 | yes |
| whole | whole | −381.9485 | −360.7212 | −0.451 | N–H 1.01, N–H 1.01, N–H 1.01 | N–Cs 3.17, H–Cs 3.49 | 2.47 | 0.14 | yes |
| whole | whole | −381.9451 | −360.7212 | −0.447 | N–H 1.01, N–H 1.01, N–H 1.02 | H–As 2.73, N–Cs 3.16 | 0.44 | 0.08 | yes |
| whole | whole | −381.9325 | −360.7212 | −0.435 | N–H 1.01, N–H 1.01, N–H 1.02 | H–As 2.66, N–Cs 3.45 | −0.02 | 0.86 | yes |
| whole | whole | −381.9300 | −360.7212 | −0.432 | N–H 1.01, N–H 1.01, N–H 1.02 | H–As 2.72, N–Cs 3.48 | 0.04 | 0.86 | yes |
| whole | whole | −381.9037 | −360.7212 | −0.406 | N–H 1.01, N–H 1.01, N–H 1.01 | N–Cs 3.20, H–Cs 3.59 | 2.93 | 0.10 | yes |
| whole | whole | −381.8976 | −360.7212 | −0.400 | N–H 1.01, N–H 1.01, N–H 1.01 | N–Cs 3.22, H–Cs 3.44 | 1.85 | 0.12 | yes |
| whole | whole | −381.8774 | −360.7212 | −0.379 | N–H 1.01, N–H 1.01, N–H 1.02 | H–As 3.09, N–Cs 3.42 | 0.54 | 0.08 | yes |
| whole | whole | −381.8710 | −360.7212 | −0.373 | N–H 1.01, N–H 1.01, N–H 1.01 | N–Cs 3.21, H–Cs 3.54 | 2.39 | 0.10 | yes |
| whole | whole | −381.8597 | −360.7212 | −0.362 | N–H 1.01, N–H 1.01, N–H 1.01 | H–Cs 3.27, N–Cs 3.60 | 1.72 | 0.24 | yes |
| whole | whole | −381.8461 | −360.7212 | −0.348 | N–H 1.01, N–H 1.01, N–H 1.01 | N–Cs 3.38, H–Cs 3.76 | 2.87 | 0.10 | yes |
| whole | whole | −381.8248 | −360.7212 | −0.327 | N–H 1.01, N–H 1.01, N–H 1.01 | N–Cs 3.41, H–Cs 3.63 | 1.64 | 0.07 | yes |
| whole | whole | −381.7491 | −360.7212 | −0.251 | N–H 1.01, N–H 1.01, N–H 1.01 | N–Cs 3.51, H–Cs 3.91 | 1.57 | 0.20 | yes |

For the most strongly bound try, H₂O, E = −376.8200 − (−360.7212) − (−15.3019) = −0.797 eV. The whole search took 6 minutes on a machine with 60 CPU cores.

### The check in DFT

These lowest tries are run as they are in r²SCAN+rVV10, with a dipole correction, a 600 eV cutoff and a 3×1×1 mesh. Forces remain, since DFT relaxes nothing here and the held atoms never moved. For the clean slab VASP printed:

```
       N       E                     dE             d eps       ncg     rms          rms(c)
DAV:   1    -0.141124283437E+04   -0.14112E+04   -0.24118E+01  2760   0.140E+01    0.955E+00
DAV:   2    -0.141127640684E+04   -0.33572E-01   -0.21595E+00  3855   0.510E+00    0.613E+00
DAV:   3    -0.141129116390E+04   -0.14757E-01   -0.38949E-01  3990   0.143E+00    0.401E+00
DAV:   4    -0.141131075722E+04   -0.19593E-01   -0.75558E-02  4050   0.952E-01    0.958E-01
DAV:   5    -0.141131221450E+04   -0.14573E-02   -0.97148E-03  3930   0.445E-01    0.384E-01
DAV:   6    -0.141131235061E+04   -0.13610E-03   -0.24057E-03  3180   0.181E-01    0.137E-01
DAV:   7    -0.141131235497E+04   -0.43602E-05   -0.22983E-04  1785   0.979E-02
   1 F= -.14113124E+04 E0= -.14113124E+04  d E =-.138919E-34

  FREE ENERGIE OF THE ION-ELECTRON SYSTEM (eV)
  ---------------------------------------------------
  free  energy   TOTEN  =     -1411.31235497 eV

  energy  without entropy=    -1411.31235497  energy(sigma->0) =    -1411.31235497

 dipolmoment           0.000000      0.000000      0.000446 electrons x Angstroem
```

With H₂O:

```
       N       E                     dE             d eps       ncg     rms          rms(c)
DAV:   1    -0.142703227372E+04   -0.14270E+04   -0.24256E+01  2850   0.139E+01    0.959E+00
DAV:   2    -0.142705326184E+04   -0.20988E-01   -0.21741E+00  3975   0.517E+00    0.609E+00
DAV:   3    -0.142706816081E+04   -0.14899E-01   -0.40838E-01  4245   0.156E+00    0.406E+00
DAV:   4    -0.142708990466E+04   -0.21744E-01   -0.10046E-01  4125   0.962E-01    0.906E-01
DAV:   5    -0.142709059804E+04   -0.69338E-03   -0.14336E-02  4005   0.458E-01    0.457E-01
DAV:   6    -0.142709103254E+04   -0.43450E-03   -0.50145E-03  3420   0.197E-01    0.179E-01
DAV:   7    -0.142709094004E+04    0.92497E-04   -0.57105E-04  2130   0.107E-01    0.854E-02
DAV:   8    -0.142709108241E+04   -0.14237E-03   -0.80046E-04  2685   0.925E-02    0.341E-02
DAV:   9    -0.142709116618E+04   -0.83764E-04   -0.11569E-04  1980   0.774E-02    0.175E-02
DAV:  10    -0.142709130352E+04   -0.13734E-03   -0.57119E-05  1785   0.589E-02    0.743E-03
DAV:  11    -0.142709138114E+04   -0.77621E-04   -0.51081E-05  1695   0.589E-02
   1 F= -.14270914E+04 E0= -.14270914E+04  d E =-.757052E-30

  FREE ENERGIE OF THE ION-ELECTRON SYSTEM (eV)
  ---------------------------------------------------
  free  energy   TOTEN  =     -1427.09138114 eV

  energy  without entropy=    -1427.09138114  energy(sigma->0) =    -1427.09138114

 dipolmoment           0.000000      0.000000     -0.159616 electrons x Angstroem

 POSITION                                       TOTAL-FORCE (eV/Angst)
 -----------------------------------------------------------------------------------
      5.98393     11.33481     25.95268        -0.027948     -0.028338      0.027850
      7.26794     11.95731     25.48070         0.056412      0.064959     -0.027693
      6.70364     11.89708     26.28744        -0.025542     -0.031404      0.052939
      4.06973      6.80050     11.01401         0.011270     -0.012398      0.091546
      8.13093      6.79706     11.04527        -0.015534     -0.040602      0.017901
      2.03230     12.62845     12.35895         0.003883      0.005710     -0.037841
      6.09844     12.62711     12.40190         0.004827     -0.024424     -0.030288
      4.06470     14.61091     13.51384        -0.002220      0.096501      0.006939
      0.00165     14.60233     13.51087        -0.002191      0.093969      0.002120
      2.03290      3.87119     14.74559        -0.021329      0.179510      0.029034
      6.09871      3.87119     14.74559         0.021471      0.158028      0.014280
      6.09871     10.39200     20.11514        -0.008966     -0.152146     -0.110464
      2.03290     10.39200     20.11514         0.008564     -0.157462     -0.036892
      4.06469     16.30355     21.34689         0.009993     -0.162190     -0.017166
      0.00164     16.31213     21.34986        -0.019427     -0.158489     -0.025183
      6.09845      1.63607     22.45883        -0.017771     -0.107077      0.044762
      2.03231      1.63474     22.50178        -0.008833     -0.107268      0.084106
      4.07382      7.49739     23.83940        -0.016816     -0.032391      0.017111
      0.00575      7.51249     23.80067        -0.011420     -0.000444      0.055696
      2.04226      5.65092     10.19977         0.020343     -0.001150     -0.047054
      6.09189      5.64299     10.20098        -0.030384     -0.005274     -0.045505
      4.06917      9.17648     10.46640        -0.015264      0.025530     -0.049351
      8.12911      9.16906     10.47005         0.013946      0.018610     -0.056417
      4.07514     13.54498     11.25746        -0.021839     -0.015947     -0.051356
      8.12264     13.54897     11.25288         0.021265     -0.013843     -0.039642
      4.05374      2.17881     11.52612        -0.017844     -0.035725     -0.049544
      0.01145      2.16738     11.52520         0.018339      0.034991     -0.039108
      2.03290      8.67727     14.33949         0.015240     -0.138117     -0.023787
      6.09871      8.67727     14.33949        -0.012646     -0.243163      0.177301
      2.03290     13.72129     14.63189        -0.004573      0.006422     -0.036566
      6.09871     13.72129     14.63189         0.007623      0.059645      0.163632
      2.03290      1.51116     15.42407        -0.004830     -0.079437     -0.148613
      6.09871      1.51116     15.42407         0.004440     -0.079385     -0.163423
      4.06581      5.02332     15.54583         0.006767      0.018325     -0.030350
      0.00000      5.02332     15.54583        -0.007167      0.014276      0.014036
      4.06580      9.23987     19.31490         0.010044     -0.042444      0.011789
      0.00000      9.23987     19.31490        -0.002375     -0.025961      0.023761
      6.09871     12.75202     19.43665         0.000086      0.038813      0.154420
      2.03290     12.75202     19.43665         0.000454      0.031048      0.133248
      6.09871      0.54189     20.22884         0.004022     -0.026331     -0.183214
      2.03290      0.54189     20.22884        -0.004273      0.025897      0.024621
      6.09871      5.58592     20.52124        -0.005729      0.265040     -0.201821
      2.03290      5.58592     20.52124         0.009929      0.158051      0.045273
      4.07172     12.11966     23.35138        -0.021811     -0.000015     -0.020579
      0.01954     12.09006     23.30798         0.020501      0.001191     -0.002655
      4.07203      0.69320     23.60244        -0.020485      0.100123      0.060106
      8.11791      0.69476     23.60509         0.030926      0.107313      0.047218
      4.07405      5.09932     24.36610        -0.025200      0.101088      0.191443
      8.12410      5.11854     24.36343         0.020246      0.087253      0.195846
      6.09270      8.68167     24.67239        -0.036409     -0.126942      0.001663
      2.04772      8.67200     24.66453         0.027063     -0.125170      0.034278
      2.03205      9.95038     11.98252         0.002095      0.043746      0.034215
      6.10051      9.92236     12.02478        -0.003271      0.032999      0.062293
      2.03901      3.81870     12.08126        -0.002463      0.041150     -0.037939
      6.09098      3.80166     12.07633         0.008568      0.038173     -0.036697
      4.06145      7.00990     13.73662        -0.003161     -0.050311     -0.012443
      0.00451      7.01172     13.74701         0.002801     -0.057364      0.021368
      4.06202      0.75119     13.83458         0.005171     -0.015223     -0.035977
      0.00362      0.74309     13.84480        -0.005517     -0.047267     -0.010572
      4.06202     13.51200     21.02615         0.034846      0.112476      0.036785
      0.00363     13.52010     21.01593        -0.030585      0.150881     -0.014763
      4.06145      7.25328     21.12411        -0.000412      0.103400     -0.020735
      0.00451      7.25147     21.11372        -0.000092      0.090932     -0.093082
      6.08975     10.47859     22.76772         0.015637      0.008567      0.013168
      2.06565     10.47962     22.77663        -0.027037     -0.042127      0.024072
      6.09936      4.33963     22.82879         0.005154     -0.034550     -0.096665
      2.03265      4.31216     22.87887        -0.008707     -0.034997     -0.078667
      6.10443     11.59635      8.72768        -0.001809     -0.011784      0.149800
      8.12704      3.73236      8.24149         0.009808      0.034713      0.163910
      2.04710     16.19811     10.30664         0.010046     -0.011275      0.018156
      6.08872     16.25129     10.47218        -0.014308      0.001284     -0.027951
      4.06581     11.22251     16.26493        -0.005020     -0.053988     -0.001546
      0.00000     11.22251     16.26493         0.004902     -0.053765     -0.001469
      4.06581     15.45723     17.43036         0.000307     -0.000444      0.008821
      0.00000     15.45723     17.43036        -0.000272     -0.001120      0.010590
      6.09871      7.13159     17.43036        -0.002404      0.003733     -0.009948
      2.03290      7.13159     17.43036         0.002865      0.004038     -0.011730
      4.06581      3.04067     18.59580        -0.004242      0.045304      0.000250
      0.00000      3.04067     18.59580         0.004209      0.046339     -0.002304
      6.08528     14.65473     24.55789         0.007244     -0.025379      0.025895
      2.00727     14.70381     24.60875         0.044755     -0.032115     -0.007051
      6.09996      2.64190     26.09873        -0.001099      0.006734     -0.159398
      0.02036      9.40827     27.38933         0.013161     -0.011519     -0.158794
 -----------------------------------------------------------------------------------
    total drift:                               -0.001423     -0.033452      0.031640
```

For H₂O alone:

```
  FREE ENERGIE OF THE ION-ELECTRON SYSTEM (eV)
  ---------------------------------------------------
  free  energy   TOTEN  =       -15.06444121 eV

  energy  without entropy=      -15.06444121  energy(sigma->0) =      -15.06444121
```

So E = −1427.0914 − (−1411.3124) − (−15.0644) = −0.715 eV, against PET-MAD's −0.797. The largest force on the molecule's atoms is 0.09 eV/Å.

With NH₃:

```
       N       E                     dE             d eps       ncg     rms          rms(c)
DAV:   1    -0.143187749329E+04   -0.14319E+04   -0.24284E+01  2820   0.139E+01    0.959E+00
DAV:   2    -0.143189989573E+04   -0.22402E-01   -0.21591E+00  3945   0.507E+00    0.607E+00
DAV:   3    -0.143191634403E+04   -0.16448E-01   -0.40711E-01  4215   0.152E+00    0.408E+00
DAV:   4    -0.143193659293E+04   -0.20249E-01   -0.81866E-02  3975   0.977E-01    0.826E-01
DAV:   5    -0.143193785418E+04   -0.12613E-02   -0.10757E-02  4050   0.446E-01    0.449E-01
DAV:   6    -0.143193805518E+04   -0.20099E-03   -0.27077E-03  3390   0.199E-01    0.153E-01
DAV:   7    -0.143193805219E+04    0.29838E-05   -0.23629E-04  2040   0.955E-02
   1 F= -.14319381E+04 E0= -.14319381E+04  d E =-.184233E-34

  FREE ENERGIE OF THE ION-ELECTRON SYSTEM (eV)
  ---------------------------------------------------
  free  energy   TOTEN  =     -1431.93805219 eV

  energy  without entropy=    -1431.93805219  energy(sigma->0) =    -1431.93805219

 dipolmoment           0.000000      0.000000     -0.196872 electrons x Angstroem

 POSITION                                       TOTAL-FORCE (eV/Angst)
 -----------------------------------------------------------------------------------
      5.97703      6.83725     27.17713        -0.004175      0.005809     -0.093676
      7.45532      6.28147     26.81965        -0.040002     -0.027730     -0.047794
      6.83095      6.03180     28.30975         0.002315     -0.088568      0.045090
      6.90829      6.71485     27.56620         0.068425      0.124308      0.071201
      4.06973      6.80050     11.01401         0.011297     -0.012621      0.090369
      8.13093      6.79706     11.04527        -0.015514     -0.041008      0.016268
      2.03230     12.62845     12.35895         0.003909      0.005597     -0.038434
      6.09844     12.62711     12.40190         0.004875     -0.024659     -0.030961
      4.06470     14.61091     13.51384        -0.002204      0.095655      0.007632
      0.00165     14.60233     13.51087        -0.002170      0.093330      0.002871
      2.03290      3.87119     14.74559        -0.021034      0.179883      0.030254
      6.09871      3.87119     14.74559         0.021290      0.158475      0.015461
      6.09871     10.39200     20.11514         0.001015     -0.131452      0.002402
      2.03290     10.39200     20.11514         0.000570     -0.160120      0.012689
      4.06469     16.30355     21.34689         0.005932     -0.160656     -0.045377
      0.00164     16.31213     21.34986        -0.005275     -0.185165     -0.057500
      6.09845      1.63607     22.45883         0.011003     -0.106751     -0.011536
      2.03231      1.63474     22.50178         0.000031     -0.098180      0.064342
      4.05426      7.50615     23.83408         0.010488     -0.038689      0.031446
      8.12611      7.50470     23.79754         0.001445      0.013006      0.068152
      2.04226      5.65092     10.19977         0.020509     -0.002003     -0.047144
      6.09189      5.64299     10.20098        -0.030358     -0.006017     -0.045698
      4.06917      9.17648     10.46640        -0.015028      0.025462     -0.050954
      8.12911      9.16906     10.47005         0.013783      0.018474     -0.057775
      4.07514     13.54498     11.25746        -0.021754     -0.015889     -0.052477
      8.12264     13.54897     11.25288         0.021295     -0.013907     -0.040544
      4.05374      2.17881     11.52612        -0.017883     -0.036356     -0.050512
      0.01145      2.16738     11.52520         0.018424      0.034578     -0.039084
      2.03290      8.67727     14.33949         0.015261     -0.139009     -0.022993
      6.09871      8.67727     14.33949        -0.012546     -0.243938      0.177913
      2.03290     13.72129     14.63189        -0.004422      0.007765     -0.038163
      6.09871     13.72129     14.63189         0.007655      0.060910      0.161940
      2.03290      1.51116     15.42407        -0.004866     -0.078579     -0.147804
      6.09871      1.51116     15.42407         0.004546     -0.078537     -0.162366
      4.06581      5.02332     15.54583         0.006882      0.016610     -0.030241
      0.00000      5.02332     15.54583        -0.007292      0.012461      0.014534
      4.06580      9.23987     19.31490         0.007539     -0.050827      0.020350
      0.00000      9.23987     19.31490        -0.009388     -0.046721      0.004451
      6.09871     12.75202     19.43665        -0.001317      0.064893      0.135760
      2.03290     12.75202     19.43665        -0.000412      0.061388      0.124067
      6.09871      0.54189     20.22884        -0.000698     -0.010450     -0.154905
      2.03290      0.54189     20.22884         0.003499      0.039936      0.049667
      6.09871      5.58592     20.52124        -0.014665      0.271874     -0.222842
      2.03290      5.58592     20.52124         0.006435      0.131866      0.038626
      4.05154     12.10564     23.33988        -0.002708      0.034660      0.012391
      0.01420     12.10778     23.35221         0.009777      0.017881      0.000862
      4.07774      0.69900     23.60294        -0.028555      0.096316      0.048709
      8.12115      0.69379     23.60802         0.032901      0.112803      0.042566
      4.07309      5.10316     24.37069        -0.018662      0.122719      0.171411
      8.12346      5.10134     24.35598         0.022273      0.139515      0.176756
      6.08614      8.67288     24.65239        -0.070441     -0.116311     -0.025710
      2.02670      8.67014     24.67419         0.035576     -0.157319      0.026680
      2.03205      9.95038     11.98252         0.002119      0.044890      0.032201
      6.10051      9.92236     12.02478        -0.003298      0.034733      0.060994
      2.03901      3.81870     12.08126        -0.001955      0.038989     -0.045484
      6.09098      3.80166     12.07633         0.007783      0.036232     -0.045816
      4.06145      7.00990     13.73662        -0.003092     -0.047390     -0.005994
      0.00451      7.01172     13.74701         0.002750     -0.054042      0.028457
      4.06202      0.75119     13.83458         0.005007     -0.015152     -0.031668
      0.00362      0.74309     13.84480        -0.005280     -0.047994     -0.006009
      4.06202     13.51200     21.02615         0.006209      0.057960      0.026397
      0.00363     13.52010     21.01593        -0.007105      0.051348      0.096368
      4.06145      7.25328     21.12411        -0.019924      0.117539     -0.037194
      0.00451      7.25147     21.11372         0.012341      0.098421     -0.107339
      6.09693     10.49731     22.78068         0.010079      0.021754      0.008424
      2.03166     10.47863     22.78127        -0.014866     -0.023323      0.000459
      6.09336      4.33924     22.82097        -0.013618     -0.024773     -0.055082
      2.03663      4.31194     22.87691         0.018746     -0.052311     -0.088254
      6.10443     11.59635      8.72768        -0.001600     -0.011958      0.154513
      8.12704      3.73236      8.24149         0.009822      0.036453      0.165615
      2.04710     16.19811     10.30664         0.009855     -0.011282      0.019387
      6.08872     16.25129     10.47218        -0.014001      0.001113     -0.028267
      4.06581     11.22251     16.26493        -0.004447     -0.052702      0.000646
      0.00000     11.22251     16.26493         0.004545     -0.053495      0.002466
      4.06581     15.45723     17.43036         0.000371     -0.005457      0.006557
      0.00000     15.45723     17.43036        -0.000344     -0.006819      0.011127
      6.09871      7.13159     17.43036        -0.002560      0.004229     -0.010962
      2.03290      7.13159     17.43036         0.002816      0.004162     -0.009608
      4.06581      3.04067     18.59580        -0.005487      0.046543     -0.006204
      0.00000      3.04067     18.59580         0.005153      0.046981     -0.007724
      6.10091     14.63273     24.44518        -0.012705      0.000802      0.024218
      2.05446     14.72442     24.59886        -0.025555     -0.065157     -0.017505
      6.09117      2.61932     26.04293        -0.002073      0.009909     -0.072624
      8.04392      9.69393     27.28524         0.022734     -0.054916     -0.212460
 -----------------------------------------------------------------------------------
    total drift:                               -0.004303     -0.025982      0.069195
```

For NH₃ alone:

```
  FREE ENERGIE OF THE ION-ELECTRON SYSTEM (eV)
  ---------------------------------------------------
  free  energy   TOTEN  =       -20.19720939 eV

  energy  without entropy=      -20.19720939  energy(sigma->0) =      -20.19720939
```

So E = −1431.9381 − (−1411.3124) − (−20.1972) = −0.428 eV, against PET-MAD's −0.563. The largest force on the molecule's atoms is 0.16 eV/Å.

With CO₂:

```
       N       E                     dE             d eps       ncg     rms          rms(c)
DAV:   1    -0.143644347103E+04   -0.14364E+04   -0.24696E+01  2835   0.141E+01    0.101E+01
DAV:   2    -0.143648525090E+04   -0.41780E-01   -0.22995E+00  3960   0.513E+00    0.618E+00
DAV:   3    -0.143649488784E+04   -0.96369E-02   -0.39895E-01  4110   0.157E+00    0.407E+00
DAV:   4    -0.143651448571E+04   -0.19598E-01   -0.85220E-02  4050   0.105E+00    0.927E-01
DAV:   5    -0.143651635227E+04   -0.18666E-02   -0.13273E-02  4005   0.458E-01    0.466E-01
DAV:   6    -0.143651659307E+04   -0.24080E-03   -0.28123E-03  3435   0.184E-01    0.181E-01
DAV:   7    -0.143651660474E+04   -0.11674E-04   -0.31682E-04  2190   0.100E-01
   1 F= -.14365166E+04 E0= -.14365166E+04  d E =-.288464E-11

  FREE ENERGIE OF THE ION-ELECTRON SYSTEM (eV)
  ---------------------------------------------------
  free  energy   TOTEN  =     -1436.51660474 eV

  energy  without entropy=    -1436.51660474  energy(sigma->0) =    -1436.51660474

 dipolmoment           0.000000      0.000000     -0.061818 electrons x Angstroem

 POSITION                                       TOTAL-FORCE (eV/Angst)
 -----------------------------------------------------------------------------------
      6.32894     13.38177     30.81750         0.367828     -0.578121     -0.459911
      5.40817     13.96459     31.21965         0.261847     -0.007394      0.010681
      7.22897     12.76946     30.38411        -0.624385      0.583656      0.394781
      4.06973      6.80050     11.01401         0.011049     -0.012793      0.091585
      8.13093      6.79706     11.04527        -0.015669     -0.041245      0.017377
      2.03230     12.62845     12.35895         0.003688      0.003511     -0.039145
      6.09844     12.62711     12.40190         0.004651     -0.026800     -0.031569
      4.06470     14.61091     13.51384        -0.002410      0.096773      0.007380
      0.00165     14.60233     13.51087        -0.002366      0.094302      0.002584
      2.03290      3.87119     14.74559        -0.021057      0.180783      0.030940
      6.09871      3.87119     14.74559         0.020882      0.159529      0.016379
      6.09871     10.39200     20.11514         0.021112     -0.141812     -0.008897
      2.03290     10.39200     20.11514        -0.021478     -0.171945     -0.026851
      4.06469     16.30355     21.34689        -0.021513     -0.140155     -0.057029
      0.00164     16.31213     21.34986         0.020323     -0.143625     -0.055137
      6.09845      1.63607     22.45883         0.018736     -0.065811      0.038135
      2.03231      1.63474     22.50178         0.013586     -0.063990      0.057706
      4.07931      7.48961     23.84408        -0.001055     -0.008964     -0.017922
      8.13144      7.49537     23.81292        -0.011815      0.001763      0.044674
      2.04226      5.65092     10.19977         0.019785     -0.001790     -0.046203
      6.09189      5.64299     10.20098        -0.030080     -0.006050     -0.044471
      4.06917      9.17648     10.46640        -0.015235      0.025059     -0.050863
      8.12911      9.16906     10.47005         0.013435      0.018046     -0.057846
      4.07514     13.54498     11.25746        -0.021976     -0.015772     -0.051061
      8.12264     13.54897     11.25288         0.021052     -0.013791     -0.039143
      4.05374      2.17881     11.52612        -0.017950     -0.037533     -0.051293
      0.01145      2.16738     11.52520         0.018046      0.033903     -0.039679
      2.03290      8.67727     14.33949         0.015280     -0.137771     -0.023913
      6.09871      8.67727     14.33949        -0.013079     -0.242562      0.177494
      2.03290     13.72129     14.63189        -0.004236      0.006288     -0.034236
      6.09871     13.72129     14.63189         0.006972      0.059502      0.165952
      2.03290      1.51116     15.42407        -0.005164     -0.081664     -0.147446
      6.09871      1.51116     15.42407         0.004332     -0.081590     -0.161663
      4.06581      5.02332     15.54583         0.006439      0.016290     -0.032470
      0.00000      5.02332     15.54583        -0.007254      0.012695      0.012542
      4.06580      9.23987     19.31490         0.011797     -0.021277      0.043881
      0.00000      9.23987     19.31490        -0.009173     -0.016693     -0.005638
      6.09871     12.75202     19.43665         0.005159      0.051311      0.162515
      2.03290     12.75202     19.43665        -0.004533      0.061695      0.154420
      6.09871      0.54189     20.22884         0.007759     -0.052369     -0.164038
      2.03290      0.54189     20.22884        -0.004339      0.003016      0.025508
      6.09871      5.58592     20.52124        -0.010549      0.258429     -0.242602
      2.03290      5.58592     20.52124         0.024312      0.149092      0.000842
      4.05106     12.09427     23.34406        -0.037386      0.047408      0.003229
      0.02018     12.10798     23.35003         0.025488     -0.019373      0.005071
      4.07506      0.69697     23.59942        -0.051879      0.119311      0.087713
      8.12662      0.69078     23.60540         0.028030      0.110790      0.074542
      4.08140      5.09199     24.36262        -0.034501      0.081409      0.191760
      8.12833      5.10053     24.35319         0.035629      0.086763      0.217017
      6.09835      8.66370     24.67588        -0.025251     -0.111515      0.022914
      2.04543      8.64640     24.67094         0.040453     -0.148979      0.026347
      2.03205      9.95038     11.98252         0.002075      0.043694      0.030568
      6.10051      9.92236     12.02478        -0.003627      0.032690      0.059653
      2.03901      3.81870     12.08126        -0.002432      0.038045     -0.045971
      6.09098      3.80166     12.07633         0.007688      0.034938     -0.046964
      4.06145      7.00990     13.73662        -0.003306     -0.048803     -0.008124
      0.00451      7.01172     13.74701         0.002558     -0.055447      0.026404
      4.06202      0.75119     13.83458         0.004713     -0.016994     -0.033507
      0.00362      0.74309     13.84480        -0.005419     -0.049710     -0.007464
      4.06202     13.51200     21.02615        -0.008230      0.041739      0.050609
      0.00363     13.52010     21.01593         0.010624      0.078315      0.036283
      4.06145      7.25328     21.12411        -0.002271      0.067480      0.006229
      0.00451      7.25147     21.11372         0.004801      0.073414     -0.027603
      6.09661     10.48181     22.78708         0.007013     -0.005987      0.047739
      2.03958     10.45439     22.77986        -0.002501      0.009504      0.026454
      6.10545      4.33564     22.82479        -0.011419     -0.035830     -0.114258
      2.03953      4.31044     22.87409        -0.010010     -0.043969     -0.092547
      6.10443     11.59635      8.72768        -0.001739     -0.013873      0.157492
      8.12704      3.73236      8.24149         0.009568      0.036655      0.168808
      2.04710     16.19811     10.30664         0.009672     -0.010715      0.021061
      6.08872     16.25129     10.47218        -0.014257      0.001739     -0.026844
      4.06581     11.22251     16.26493        -0.004496     -0.055083     -0.006009
      0.00000     11.22251     16.26493         0.003979     -0.056489     -0.002821
      4.06581     15.45723     17.43036        -0.000339      0.000778      0.003134
      0.00000     15.45723     17.43036         0.000123      0.000768      0.003314
      6.09871      7.13159     17.43036        -0.001690      0.000220     -0.006206
      2.03290      7.13159     17.43036         0.001359      0.001083     -0.005713
      4.06581      3.04067     18.59580        -0.005376      0.053535      0.003366
      0.00000      3.04067     18.59580         0.004936      0.054695      0.000200
      6.08157     14.66570     24.36211         0.012255     -0.030061      0.042329
      2.05174     14.72354     24.66145         0.003905      0.002611     -0.070524
      6.11633      2.65795     26.11490        -0.004992      0.031453     -0.162295
      0.03102     10.54251     26.70034        -0.016499     -0.050333     -0.221735
 -----------------------------------------------------------------------------------
    total drift:                                0.014823      0.009896      0.043674
```

For CO₂ alone:

```
  FREE ENERGIE OF THE ION-ELECTRON SYSTEM (eV)
  ---------------------------------------------------
  free  energy   TOTEN  =       -25.19075556 eV

  energy  without entropy=      -25.19075556  energy(sigma->0) =      -25.19075556
```

So E = −1436.5166 − (−1411.3124) − (−25.1908) = −0.013 eV, against PET-MAD's −0.545. The largest force on the molecule's atoms is 0.94 eV/Å.

With H₂O, split:

```
       N       E                     dE             d eps       ncg     rms          rms(c)
DAV:   1    -0.142640647039E+04   -0.14264E+04   -0.24224E+01  2805   0.138E+01    0.919E+00
DAV:   2    -0.142641403044E+04   -0.75600E-02   -0.21972E+00  3975   0.508E+00    0.603E+00
DAV:   3    -0.142642620590E+04   -0.12175E-01   -0.42418E-01  4200   0.151E+00    0.398E+00
DAV:   4    -0.142644566332E+04   -0.19457E-01   -0.93250E-02  4050   0.995E-01    0.905E-01
DAV:   5    -0.142644665136E+04   -0.98803E-03   -0.11199E-02  3930   0.439E-01    0.422E-01
DAV:   6    -0.142644711790E+04   -0.46654E-03   -0.36053E-03  3585   0.184E-01    0.151E-01
DAV:   7    -0.142644730238E+04   -0.18448E-03   -0.85614E-04  2145   0.112E-01    0.448E-02
DAV:   8    -0.142644755166E+04   -0.24928E-03   -0.33162E-04  2040   0.849E-02    0.292E-02
DAV:   9    -0.142644781824E+04   -0.26657E-03   -0.24097E-04  2085   0.757E-02    0.192E-02
DAV:  10    -0.142644792809E+04   -0.10985E-03   -0.36783E-05  1635   0.585E-02    0.117E-02
DAV:  11    -0.142644819725E+04   -0.26916E-03   -0.10405E-04  1830   0.557E-02    0.989E-03
DAV:  12    -0.142644828406E+04   -0.86808E-04   -0.83654E-05  1695   0.538E-02    0.629E-03
DAV:  13    -0.142644834084E+04   -0.56789E-04   -0.33717E-05  1650   0.436E-02
   1 F= -.14264483E+04 E0= -.14264483E+04  d E =-.259530E-14

  FREE ENERGIE OF THE ION-ELECTRON SYSTEM (eV)
  ---------------------------------------------------
  free  energy   TOTEN  =     -1426.44834084 eV

  energy  without entropy=    -1426.44834084  energy(sigma->0) =    -1426.44834084

 dipolmoment           0.000000      0.000000      0.394094 electrons x Angstroem

 POSITION                                       TOTAL-FORCE (eV/Angst)
 -----------------------------------------------------------------------------------
      0.05737     13.68468     27.91946        -0.005790      0.058779     -0.001163
      4.09267     15.96437     23.64748         0.016717     -0.145307     -0.052317
      0.01720     13.52666     26.97122        -0.009777     -0.013897      0.132179
      4.06973      6.80050     11.01401         0.011159     -0.011468      0.094104
      8.13093      6.79706     11.04527        -0.015558     -0.040264      0.019838
      2.03230     12.62845     12.35895         0.002857      0.007210     -0.037729
      6.09844     12.62711     12.40190         0.005724     -0.023076     -0.030156
      4.06470     14.61091     13.51384        -0.002212      0.093307      0.007429
      0.00165     14.60233     13.51087        -0.002305      0.090329      0.000691
      2.03290      3.87119     14.74559        -0.020809      0.185961      0.030585
      6.09871      3.87119     14.74559         0.020840      0.164361      0.015962
      6.09871     10.39200     20.11514        -0.043921     -0.105589      0.130914
      2.03290     10.39200     20.11514         0.041692     -0.115740      0.122847
      4.06469     16.30355     21.34689         0.006346     -0.219863     -0.617086
      0.00164     16.31213     21.34986        -0.024498     -0.481893      0.131525
      6.09845      1.63607     22.45883         0.598196     -0.149148      0.010375
      2.03231      1.63474     22.50178        -0.671338     -0.220166     -0.049440
      4.07267      7.54000     23.83342         0.007441     -0.013316     -0.002756
      0.00078      7.53559     23.80475        -0.007948      0.012208      0.027855
      2.04226      5.65092     10.19977         0.019779     -0.003814     -0.046766
      6.09189      5.64299     10.20098        -0.029856     -0.007963     -0.045231
      4.06917      9.17648     10.46640        -0.015187      0.025295     -0.049287
      8.12911      9.16906     10.47005         0.013747      0.018327     -0.056840
      4.07514     13.54498     11.25746        -0.021871     -0.014324     -0.050730
      8.12264     13.54897     11.25288         0.021107     -0.012162     -0.041090
      4.05374      2.17881     11.52612        -0.018048     -0.036345     -0.045382
      0.01145      2.16738     11.52520         0.018386      0.034127     -0.035947
      2.03290      8.67727     14.33949         0.014189     -0.142118     -0.026701
      6.09871      8.67727     14.33949        -0.011761     -0.246609      0.174056
      2.03290     13.72129     14.63189        -0.006316      0.014978     -0.039536
      6.09871     13.72129     14.63189         0.009258      0.068445      0.160984
      2.03290      1.51116     15.42407        -0.006782     -0.078356     -0.139034
      6.09871      1.51116     15.42407         0.006254     -0.078171     -0.153732
      4.06581      5.02332     15.54583         0.006542      0.011958     -0.032916
      0.00000      5.02332     15.54583        -0.007061      0.004374      0.014769
      4.06580      9.23987     19.31490         0.004318     -0.113559     -0.023474
      0.00000      9.23987     19.31490        -0.002173     -0.025088     -0.022496
      6.09871     12.75202     19.43665        -0.048631      0.160926      0.066275
      2.03290     12.75202     19.43665         0.048490      0.150416      0.040282
      6.09871      0.54189     20.22884        -0.225148      0.092539      0.045172
      2.03290      0.54189     20.22884         0.216670      0.153304      0.251327
      6.09871      5.58592     20.52124        -0.003436      0.140844     -0.237194
      2.03290      5.58592     20.52124         0.027852      0.036981     -0.053724
      4.05633     12.19148     23.36345         0.002776      0.014603     -0.036349
      0.00588     12.15409     23.31586         0.007877      0.026359      0.002381
      4.07023      0.84222     23.78206         0.006220      0.210830      0.016895
      8.11388      0.66564     23.60267         0.027907      0.057575      0.070928
      4.08288      5.12799     24.37825        -0.028726      0.075016      0.174784
      0.01712      5.10948     24.32942        -0.000454      0.078602      0.122184
      6.09683      8.69519     24.66160        -0.028383     -0.150543      0.014292
      2.04009      8.68632     24.65669         0.043693     -0.139140      0.019639
      2.03205      9.95038     11.98252         0.002177      0.042261      0.037300
      6.10051      9.92236     12.02478        -0.003424      0.031521      0.065476
      2.03901      3.81870     12.08126        -0.003119      0.044274     -0.039205
      6.09098      3.80166     12.07633         0.008750      0.041008     -0.039751
      4.06145      7.00990     13.73662        -0.003154     -0.046911     -0.015659
      0.00451      7.01172     13.74701         0.002623     -0.051440      0.019592
      4.06202      0.75119     13.83458         0.005117     -0.019882     -0.037364
      0.00362      0.74309     13.84480        -0.005633     -0.050574     -0.013247
      4.06202     13.51200     21.02615         0.026396      0.094271      0.200235
      0.00363     13.52010     21.01593        -0.026024      0.209665      0.024048
      4.06145      7.25328     21.12411         0.008882      0.152000      0.007598
      0.00451      7.25147     21.11372        -0.008424      0.115435      0.030728
      6.08261     10.53351     22.78784        -0.000018      0.014485     -0.021795
      2.04741     10.52606     22.78531         0.000724     -0.012144     -0.025088
      6.08600      4.34622     22.83510        -0.048741     -0.002546     -0.113673
      2.07189      4.32140     22.87098         0.048886     -0.006968     -0.046747
      6.10443     11.59635      8.72768        -0.001761     -0.011940      0.147579
      8.12704      3.73236      8.24149         0.009819      0.035114      0.160510
      2.04710     16.19811     10.30664         0.009928     -0.013521      0.014863
      6.08872     16.25129     10.47218        -0.014410     -0.000883     -0.030986
      4.06581     11.22251     16.26493        -0.005042     -0.052042      0.017829
      0.00000     11.22251     16.26493         0.004875     -0.052258      0.012834
      4.06581     15.45723     17.43036         0.000393     -0.039208     -0.027462
      0.00000     15.45723     17.43036        -0.000875     -0.043072      0.013443
      6.09871      7.13159     17.43036        -0.004026      0.008645      0.000039
      2.03290      7.13159     17.43036         0.004044      0.007671     -0.001426
      4.06581      3.04067     18.59580        -0.003510      0.085846     -0.024707
      0.00000      3.04067     18.59580         0.002439      0.090351     -0.032666
      6.20402     14.44364     25.16366         0.011128      0.041772     -0.022974
      1.91718     14.56609     25.16456        -0.011172     -0.011440     -0.031980
      6.23956      2.87468     26.25518         0.030917     -0.077691     -0.101092
      0.00796     10.63891     26.81417         0.014185      0.078465     -0.097447
 -----------------------------------------------------------------------------------
    total drift:                                0.003722     -0.043677      0.031780
```

So E = −1426.4483 − (−1411.3124) − (−15.0644) = −0.072 eV, against PET-MAD's −0.098. The largest force on the molecule's atoms is 0.16 eV/Å.

### Result

| Molecule | PET-MAD (eV) | DFT at that geometry, where checked (eV) | Closest contacts (Å) |
| --- | --- | --- | --- |
| H₂O | −0.80 | −0.71 | H–As 2.35, O–Cs 3.08 |
| NH₃ | −0.56 | −0.43 | H–As 2.81, N–Cs 3.20 |
| CO₂ | −0.54 | −0.01 | O–Cs 4.40, C–Cs 5.33 |
| CO | −0.22 |  | C–Cs 3.32, O–Cs 3.81 |
| H₂O, split | −0.10 | −0.07 | H–As 1.54, O–Cs 2.81 |

DFT differs from PET-MAD by +0.08, +0.13, +0.53 and +0.03 eV. The largest in size, 0.53 eV, is taken as PET-MAD's error bar for the molecules that were checked.

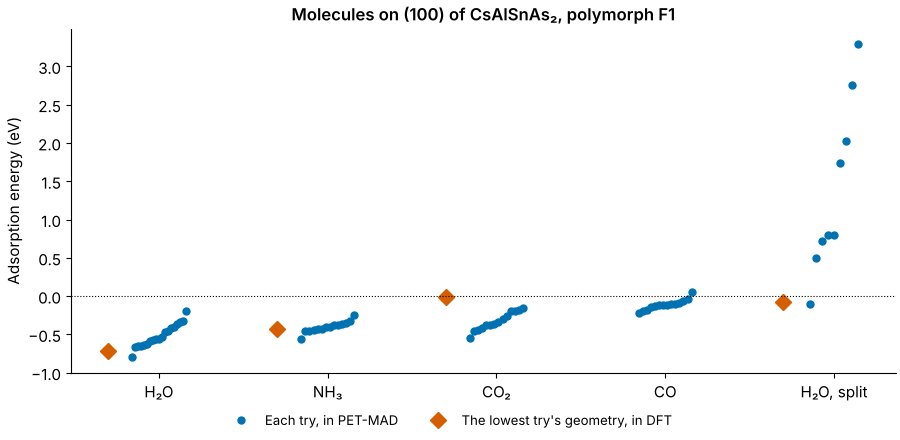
The adsorption energy at the end of each try that counts. Below zero the molecule is bound.

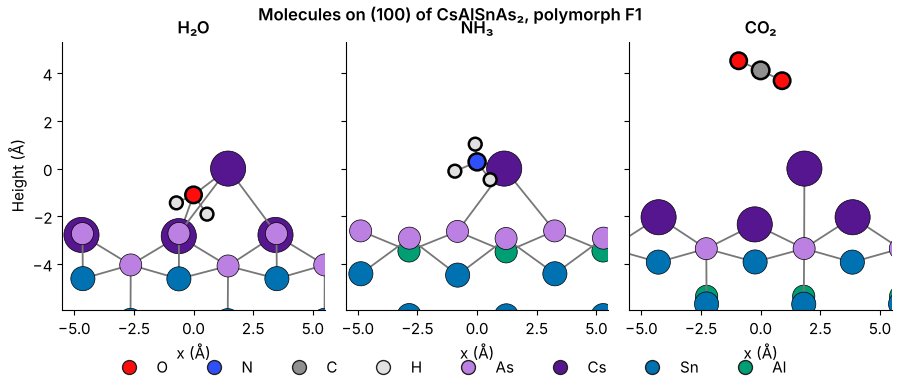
The geometries of the most strongly bound molecules in PET-MAD, seen along y, with a slice of the slab 7.2 Å deep. The molecule's atoms have heavy outlines and are drawn in front, and heights are from the face's outermost atom, which can lie outside the slice.

### Limits

These are static energies at 0 K for one molecule in each cell, with no zero-point energy or entropy. No barrier to splitting was calculated, and a search from random starts can miss the lowest site. Molecules with a spin, such as O₂, were left out, as PET-MAD has none. CO₂ was only started straight, and its lowest try stayed nearly so. Bent and bonded to the face, it might bind far more strongly. Under H₂O an atom of the face moves 1.4 Å. Under NH₃ an atom of the face moves 1.1 Å.

## Dopants and hydrogen in polymorph F1 of CsAlSnAs₂

### The set-up

A dopant is useful if it takes a site as an ion of another charge, and leaves its spare electron or hole in a band. For each of the crystal's ions, the ion of one charge more or less that is nearest to it in tabulated radius, from a list of common dopants, was tried where one was near enough. The table has no radius for Sn at +2, so an estimate stood in. Hydrogen, which gets into most crystals, was put between the sites.

The supercell of 60 atoms, the settings of VASP's r²SCAN+rVV10, the formation energy and the crystal's chemical potentials are those of the native point defects. There the perfect cell's energy was −1051.3864 eV, and HSE06's band edges gave E_v = 3.465 eV and a gap of 1.25 eV.

### The dopants' chemical potentials

Each dopant is as rich as it can be without forming its pure element, or one of a few of its binaries with the crystal's elements. Its other compounds weren't calculated, and any that form first would raise its formation energy, so these values favour dissolving it. The transition levels don't depend on that. A substitute was tried ionised and neutral, and with one more carrier if the neutral one kept its first, since two carriers together can be cheaper than one.

VASP's last line for each pure dopant is this, with the cell that it's for.

```
Ge2     1 F= -.27568360E+02 E0= -.27568359E+02  d E =-.189328E-05
Te3     1 F= -.75736764E+02 E0= -.75736744E+02  d E =-.405979E-04
Ag1     1 F= -.21045678E+02 E0= -.21044910E+02  d E =-.153641E-02
La2     1 F= -.59029349E+02 E0= -.59020514E+02  d E =-.176698E-01
Mg2     1 F= -.80571146E+01 E0= -.80553713E+01  d E =-.348669E-02
H2      1 F= -.67942095E+01 E0= -.67942095E+01  d E =-.125739E-33
```

So for each atom they have −13.7842 eV for Ge, −25.2456 eV for Te, −21.0449 eV for Ag, −29.5103 eV for La, −4.0277 eV for Mg and −3.3971 eV for H.

For the binaries it printed these.

```
Ge3As4      1 F= -.99767514E+02 E0= -.99767514E+02  d E =-.195415E-20
Ge6As6      1 F= -.17091022E+03 E0= -.17091022E+03  d E =-.106431E-23
Cs8Te4      1 F= -.31251105E+03 E0= -.31251105E+03  d E =-.114436E-20
Cs4Te4      1 F= -.20799040E+03 E0= -.20799040E+03  d E =-.262052E-18
Cs4Te6      1 F= -.25892220E+03 E0= -.25892220E+03  d E =-.111845E-30
Al4Te6      1 F= -.18330358E+03 E0= -.18330358E+03  d E =-.259583E-15
Al2Te5      1 F= -.14222077E+03 E0= -.14222077E+03  d E =-.630025E-14
Sn1Te1      1 F= -.50148101E+02 E0= -.50148101E+02  d E =-.519474E-34
La1As1      1 F= -.47826518E+02 E0= -.47826209E+02  d E =-.617731E-03
La4As8      1 F= -.24998185E+03 E0= -.24998185E+03  d E =-.270869E-18
Mg3As2      1 F= -.45061244E+02 E0= -.45061244E+02  d E =-.186179E-11
Cs1H1       1 F= -.28545741E+02 E0= -.28545741E+02  d E =-.569579E-26
Al2H6       1 F= -.34372718E+02 E0= -.34372718E+02  d E =-.371285E-25
```

A binary D_m X_n with a formation energy ΔH from the pure elements allows at most Δμ(D) = (ΔH − n Δμ(X))/m.

| Binary | ΔH (eV for its formula) | Most Δμ of the dopant, As-rich (eV) | Most Δμ of the dopant, As-poor (eV) |
|---|---|---|---|
| Ge₃As₄ | −0.04 | 0.40 | 0.54 |
| GeAs | −0.11 | 0.21 | 0.31 |
| Cs₂Te | −3.76 | −1.53 | −1.67 |
| CsTe | −2.19 | −1.08 | −1.15 |
| Cs₂Te₃ | −4.60 | −0.79 | −0.84 |
| Al₂Te₃ | −2.58 | −0.26 | −0.32 |
| Al₂Te₅ | −2.66 | −0.17 | −0.21 |
| SnTe | −0.57 | −0.46 | −0.50 |
| LaAs | −3.72 | −3.41 | −3.30 |
| LaAs₂ | −3.80 | −3.17 | −2.96 |
| Mg₃As₂ | −3.79 | −1.05 | −0.98 |
| CsH | −0.59 | 0.53 | 0.46 |
| AlH₃ | −0.33 | 0.19 | 0.16 |

The lowest limit counts, and the pure element's is 0.

| Dopant | Δμ, As-rich (eV) | Δμ, As-poor (eV) |
|---|---|---|
| Ge | 0.00, by Ge | 0.00, by Ge |
| Te | −1.53, by Cs₂Te | −1.67, by Cs₂Te |
| Ag | 0.00, by Ag | 0.00, by Ag |
| La | −3.41, by LaAs | −3.30, by LaAs |
| Mg | −1.05, by Mg₃As₂ | −0.98, by Mg₃As₂ |
| H | 0.00, by H | 0.00, by H |

### Choosing each dopant's site

Each was first relaxed on every distinct site, neutral, in the potential PET-MAD, which returned these energies in eV. A star marks a relaxation that hadn't ended. An element's distinct sites are numbered, and so are the voids between the atoms, the widest first.

| Dopant | Sites |
|---|---|
| Ge-on-Al substitute | Al1 −266.522; Al2 −266.455 |
| Te-on-As substitute | As1 −264.695; As2 −264.706; As3 −265.087; As4 −264.843 |
| Ag-on-Sn substitute | Sn1 −264.232; Sn2 −264.067 |
| La-on-Sn substitute | Sn1 −268.502; Sn2 −268.106 |
| Mg-on-Al substitute | Al1 −263.989; Al2 −264.016 |
| H interstitial | void 1 −269.115; void 2 −268.959; void 3 −269.432; void 4 −269.144; void 5 −269.447; void 6 −269.444; void 7 −269.493; void 8 −269.402 |

Together these 20 relaxations took 43 s of wall time on 60 CPU cores.

### The dopants, one by one

Each cell's orbitals, correction and error bar are found as for the native defects.

#### The Ge-on-Al substitute, on site Al1

##### Charge +1

VASP printed this energy after each step of the relaxation, in eV, and then these last iterations.

```
   1 F= -.10614297E+04 E0= -.10614297E+04  d E =-.199932E-19
   1 F= -.10614756E+04 E0= -.10614756E+04  d E =-.106148E+04
   2 F= -.10615778E+04 E0= -.10615778E+04  d E =-.106158E+04
   3 F= -.10615819E+04 E0= -.10615819E+04  d E =-.106158E+04
   4 F= -.10615958E+04 E0= -.10615958E+04  d E =-.106160E+04
   5 F= -.10615961E+04 E0= -.10615961E+04  d E =-.106160E+04
   6 F= -.10615974E+04 E0= -.10615974E+04  d E =-.106160E+04
   1 F= -.10615974E+04 E0= -.10615974E+04  d E =-.679395E-34

       N       E                     dE             d eps       ncg     rms          rms(c)
DAV:   1    -0.106162452679E+04   -0.10616E+04   -0.87401E-01   496   0.184E+00    0.908E-01
DAV:   2    -0.106160489844E+04    0.19628E-01   -0.82572E-02   532   0.752E-01    0.601E-01
DAV:   3    -0.106159620479E+04    0.86936E-02   -0.53658E-02   608   0.493E-01    0.253E-01
DAV:   4    -0.106159748662E+04   -0.12818E-02   -0.14533E-02   480   0.242E-01    0.145E-01
DAV:   5    -0.106159741701E+04    0.69610E-04   -0.87234E-04   448   0.768E-02
   1 F= -.10615974E+04 E0= -.10615974E+04  d E =-.679395E-34

  free  energy   TOTEN  =     -1061.59741701 eV
  energy  without entropy=    -1061.59741701  energy(sigma->0) =    -1061.59741701
```

At this charge every ion could keep its nominal one. It started from the perfect crystal's positions, slightly shaken. In 8 steps F fell by 0.17 eV, E0 ended at −1061.5974 eV, and the largest force ended at 0.015 eV/Å. Its electrons are even in number, and this run had no unpaired spins. The relaxation and the second sampling of k took 13 min of wall time on 16 CPU cores.

Its atoms are Al 1 to 11, Ge 12, As 13 to 36, Sn 37 to 48 and Cs 49 to 60. These are the relaxed atoms nearest to the defect, and any others that moved far.

| Atom | From the defect (Å) | Offset x, y, z (Å) | Moved (Å) |
|---|---|---|---|
| Ge12 (the defect's) | 0.00 | 0.00 0.00 0.00 | 0.13 |
| As34 | 2.44 | −0.17 0.01 2.44 | 0.07 |
| As30 | 2.47 | 1.26 2.01 −0.70 | 0.05 |
| As14 | 2.47 | 1.26 −2.01 −0.70 | 0.05 |
| Sn46 | 2.65 | −2.54 0.01 −0.75 | 0.10 |
| Sn37 | 3.84 | 0.40 −2.02 −3.23 | 0.04 |
| Sn45 | 3.85 | 0.39 2.04 −3.23 | 0.04 |
| Sn40 | 3.87 | −1.90 −2.05 2.68 | 0.03 |
| Sn48 | 3.88 | −1.90 2.06 2.68 | 0.03 |
| Al1 | 4.09 | 0.08 −4.09 0.07 | 0.04 |
| Al5 | 4.09 | 0.08 4.09 0.07 | 0.04 |
| As13 | 4.14 | −3.55 −2.05 0.57 | 0.03 |
| As29 | 4.15 | −3.55 2.07 0.57 | 0.03 |
| Cs57 | 4.30 | 3.82 0.01 −1.97 | 0.01 |

VASP's levels round the last filled one were these, in eV.

```
 k-point     1 :       0.1880    0.2280   -0.2920
  band No.  band energies     occupation
    211       2.6764      2.00000
    212       2.8006      2.00000
    213       3.0881      2.00000
    214       3.1679      2.00000
    215       3.2239      2.00000
    216       3.4049      2.00000
    217       4.9483      0.00000
    218       5.2586      0.00000
    219       5.2934      0.00000
    220       5.3794      0.00000
    221       5.4114      0.00000
    222       5.4610      0.00000
```

The mean potential at the atoms differs from the perfect cell's so that +0.027 eV is added to each, and the perfect cell's highest filled level, 3.402 eV, is taken away. The shares are from VASP's projections on the atoms.

| Band | Level (eV) | Filling | Atoms spanned | Largest shares |
|---|---|---|---|---|
| 216 | 0.03 | 1.00 | 29.5 | Sn43 6%, Sn44 6%, Sn47 6% |
| 217 | 1.57 | 0.00 | 11.5 | Ge12 16%, Sn46 16%, As33 12% |

VASP's potentials at the atoms were these, in eV.

```
       1 -79.6325       2 -79.6081       3 -79.6191       4 -79.5619       5 -79.6353
       6 -79.5906       7 -79.5977       8 -79.5221       9 -79.5877      10 -79.6232
      11 -79.5588      12 -37.2771      13 -55.1898      14 -55.0970      15 -54.2213
      16 -54.8429      17 -54.6452      18 -54.8956      19 -54.2274      20 -55.0384
      21 -55.0627      22 -54.7259      23 -54.2216      24 -54.8290      25 -54.6419
      26 -54.8985      27 -54.2308      28 -55.0399      29 -55.1862      30 -55.1015
      31 -54.2408      32 -54.8422      33 -54.7972      34 -55.3322      35 -54.2167
      36 -55.0378      37-108.6486      38-108.6623      39-108.5949      40-108.6976
      41-108.6060      42-108.6623      43-108.5919      44-108.6323      45-108.6457
      46-109.0531      47-108.5892      48-108.6989      49 -53.2676      50 -53.6109
      51 -53.6182      52 -53.7806      53 -53.2709      54 -53.5626      55 -53.6542
      56 -53.7213      57 -53.2033      58 -53.5685      59 -53.6511      60 -53.7775
```

The point-charge model gives +0.141 eV for the images. Beyond 5.72 Å the 36 far atoms' potentials differ from the model's by +0.021 V, with a scatter of 0.031 V. So E_corr = 0.141 − (+1)(0.021) = +0.120 eV.

E_defect − E_perfect = −1061.5974 − (−1051.3864) = −10.211 eV.

With the second sampling of k the same atoms gave this.

```
   1 F= -.10586096E+04 E0= -.10586096E+04  d E =-.128753E-23
```

There the difference is −1058.6096 − (−1048.4227) = −10.187 eV. The error bar is √(0.024² + 0.031² + 0.000²), which is rounded to 0.04 eV.

Against the pure elements, with E_F = 0, E_f = −10.211 + (0.120) + (−6.666) − (−13.784) + (+1)(3.465) = 0.49 ± 0.04 eV. It becomes 0.49 + (−0.90) − (0.00) = −0.41 eV when As-rich and 0.49 + (−0.81) − (0.00) = −0.31 eV when As-poor.

##### Charge 0

VASP printed this energy after each step of the relaxation, in eV, and then these last iterations.

```
   1 F= -.10564839E+04 E0= -.10564839E+04  d E =-.516984E-12  mag=     1.0000
   1 F= -.10566416E+04 E0= -.10566416E+04  d E =-.105664E+04  mag=     1.0000
   2 F= -.10568167E+04 E0= -.10568167E+04  d E =-.105682E+04  mag=     1.0000
   3 F= -.10568304E+04 E0= -.10568304E+04  d E =-.105683E+04  mag=     1.0000
   4 F= -.10568536E+04 E0= -.10568536E+04  d E =-.105685E+04  mag=     1.0000
   5 F= -.10568606E+04 E0= -.10568606E+04  d E =-.105686E+04  mag=     1.0000
   6 F= -.10568669E+04 E0= -.10568669E+04  d E =-.105687E+04  mag=     1.0000
   7 F= -.10568675E+04 E0= -.10568675E+04  d E =-.105687E+04  mag=     1.0000
   8 F= -.10568687E+04 E0= -.10568687E+04  d E =-.105687E+04  mag=     1.0000
   1 F= -.10568689E+04 E0= -.10568689E+04  d E =-.161329E-30  mag=     1.0000

       N       E                     dE             d eps       ncg     rms          rms(c)
...
DAV:   2    -0.105693683166E+04    0.23003E+00   -0.70011E-01  1016   0.192E+00    0.176E+00
DAV:   3    -0.105686074185E+04    0.76090E-01   -0.57107E-01  1120   0.147E+00    0.627E-01
DAV:   4    -0.105686962389E+04   -0.88820E-02   -0.10291E-01  1064   0.672E-01    0.427E-01
DAV:   5    -0.105686951325E+04    0.11064E-03   -0.89042E-03  1048   0.206E-01    0.157E-01
DAV:   6    -0.105686881220E+04    0.70106E-03   -0.40612E-03   936   0.173E-01    0.586E-02
DAV:   7    -0.105686889010E+04   -0.77904E-04   -0.99409E-04   864   0.631E-02
   1 F= -.10568689E+04 E0= -.10568689E+04  d E =-.161329E-30  mag=     1.0000

  free  energy   TOTEN  =     -1056.86889010 eV
  energy  without entropy=    -1056.86889010  energy(sigma->0) =    -1056.86889010
```

It has 1 electron more than the nominal charges would give. It started from PET-MAD's structure, with the bonds round one or two ions bent to hold the extra charge, slightly shaken. In 10 steps F fell by 0.38 eV, E0 ended at −1056.8689 eV, and the largest force ended at 0.019 eV/Å. The cell's moment is 1.00 μB. The relaxation and the second sampling of k took 19 min of wall time on 16 CPU cores.

Its atoms are Al 1 to 11, Ge 12, As 13 to 36, Sn 37 to 48 and Cs 49 to 60. These are the relaxed atoms nearest to the defect, and any others that moved far or hold much spin, with the moments that VASP found in their spheres.

| Atom | From the defect (Å) | Offset x, y, z (Å) | Moved (Å) | Moment (μB) |
|---|---|---|---|---|
| Ge12 (the defect's) | 0.00 | 0.00 0.00 0.00 | 0.09 | 0.08 |
| As34 | 2.49 | −0.16 0.01 2.49 | 0.08 | 0.05 |
| As30 | 2.51 | 1.28 2.01 −0.78 | 0.02 | 0.03 |
| As14 | 2.51 | 1.28 −2.02 −0.78 | 0.03 | 0.03 |
| Sn46 | 2.69 | −2.49 0.01 −1.02 | 0.17 | 0.09 |
| Sn40 | 3.80 | −1.90 −2.03 2.58 | 0.02 | 0.00 |
| Sn48 | 3.81 | −1.91 2.05 2.58 | 0.03 | 0.00 |
| Sn37 | 3.84 | 0.29 −1.98 −3.27 | 0.10 | 0.00 |
| Sn45 | 3.84 | 0.29 1.99 −3.27 | 0.10 | 0.00 |
| Al5 | 4.07 | 0.08 4.07 −0.03 | 0.01 | 0.00 |
| Al1 | 4.08 | 0.08 −4.07 −0.03 | 0.02 | 0.00 |
| As13 | 4.09 | −3.54 −1.99 0.46 | 0.08 | 0.01 |
| As29 | 4.10 | −3.55 2.01 0.47 | 0.06 | 0.02 |
| Cs57 | 4.33 | 3.79 0.00 −2.09 | 0.02 | 0.00 |
| As33 | 5.06 | −3.55 0.00 −3.61 | 0.31 | 0.11 |
| Cs50 | 8.63 | −5.79 0.01 −6.41 | 0.32 | 0.01 |

VASP's levels round the last filled one were these, in eV.

```
 spin component 1
 k-point     1 :       0.1880    0.2280   -0.2920
  band No.  band energies     occupation
    212       2.8483      1.00000
    213       3.0360      1.00000
    214       3.1834      1.00000
    215       3.1984      1.00000
    216       3.3662      1.00000
    217       4.4385      1.00000
    218       5.2424      0.00000
    219       5.2765      0.00000
    220       5.3486      0.00000
    221       5.3800      0.00000
    222       5.4519      0.00000
    223       5.5271      0.00000
 spin component 2
 k-point     1 :       0.1880    0.2280   -0.2920
  band No.  band energies     occupation
    211       2.6830      1.00000
    212       2.8706      1.00000
    213       3.0660      1.00000
    214       3.1938      1.00000
    215       3.2058      1.00000
    216       3.3792      1.00000
    217       4.7924      0.00000
    218       5.2646      0.00000
    219       5.2939      0.00000
    220       5.3637      0.00000
    221       5.3980      0.00000
    222       5.4742      0.00000
```

The mean potential at the atoms differs from the perfect cell's so that +0.022 eV is added to each, and the perfect cell's highest filled level, 3.402 eV, is taken away. The shares are from VASP's projections on the atoms.

| Spin | Band | Level (eV) | Filling | Atoms spanned | Largest shares |
|---|---|---|---|---|---|
| up | 217 | 1.06 | 1.00 | 8.9 | Sn46 20%, As33 17%, Ge12 16% |
| up | 218 | 1.86 | 0.00 | 29.6 | Sn38 7%, Sn42 6%, Sn46 5% |
| down | 216 | 0.00 | 1.00 | 31.2 | Sn39 5%, Sn47 5%, Sn43 5% |
| down | 217 | 1.41 | 0.00 | 10.3 | Sn46 17%, Ge12 16%, As33 15% |

E_defect − E_perfect = −1056.8689 − (−1051.3864) = −5.483 eV.

With the second sampling of k the same atoms gave this.

```
   1 F= -.10539558E+04 E0= -.10539558E+04  d E =-.700329E-14  mag=     1.0000
```

There the difference is −1053.9558 − (−1048.4227) = −5.533 eV. The error bar is √(0.051² + 0.000²), which is rounded to 0.05 eV.

Against the pure elements, with E_F = 0, E_f = −5.483 + (−6.666) − (−13.784) = 1.64 ± 0.05 eV. It becomes 1.64 + (−0.90) − (0.00) = 0.74 eV when As-rich and 1.64 + (−0.81) − (0.00) = 0.83 eV when As-poor.

##### Charge −1

VASP printed this energy after each step of the relaxation, in eV, and then these last iterations.

```
   1 F= -.10520794E+04 E0= -.10520794E+04  d E =-.220935E-14
   1 F= -.10522557E+04 E0= -.10522557E+04  d E =-.105226E+04
   2 F= -.10523126E+04 E0= -.10523126E+04  d E =-.105231E+04
   3 F= -.10523402E+04 E0= -.10523402E+04  d E =-.105234E+04
   4 F= -.10523540E+04 E0= -.10523540E+04  d E =-.105235E+04
   5 F= -.10523574E+04 E0= -.10523574E+04  d E =-.105236E+04
   6 F= -.10523594E+04 E0= -.10523594E+04  d E =-.105236E+04
   1 F= -.10523600E+04 E0= -.10523600E+04  d E =-.604388E-17

       N       E                     dE             d eps       ncg     rms          rms(c)
...
DAV:   2    -0.105238131885E+04    0.67923E-01   -0.24805E-01   520   0.128E+00    0.111E+00
DAV:   3    -0.105235656995E+04    0.24749E-01   -0.18686E-01   600   0.887E-01    0.431E-01
DAV:   4    -0.105236040731E+04   -0.38374E-02   -0.41478E-02   528   0.509E-01    0.266E-01
DAV:   5    -0.105236022096E+04    0.18635E-03   -0.29837E-03   504   0.141E-01    0.100E-01
DAV:   6    -0.105235996865E+04    0.25231E-03   -0.18934E-03   464   0.101E-01    0.360E-02
DAV:   7    -0.105235999921E+04   -0.30560E-04   -0.47447E-04   392   0.475E-02
   1 F= -.10523600E+04 E0= -.10523600E+04  d E =-.604388E-17

  free  energy   TOTEN  =     -1052.35999921 eV
  energy  without entropy=    -1052.35999921  energy(sigma->0) =    -1052.35999921
```

It has 2 electrons more than the nominal charges would give. It started from the neutral state's atoms. In 8 steps F fell by 0.28 eV, E0 ended at −1052.3600 eV, and the largest force ended at 0.028 eV/Å. Its electrons are even in number, and this run had no unpaired spins. The relaxation and the second sampling of k took 11 min of wall time on 16 CPU cores.

Its atoms are Al 1 to 11, Ge 12, As 13 to 36, Sn 37 to 48 and Cs 49 to 60. These are the relaxed atoms nearest to the defect, and any others that moved far.

| Atom | From the defect (Å) | Offset x, y, z (Å) | Moved (Å) |
|---|---|---|---|
| Ge12 (the defect's) | 0.00 | 0.00 0.00 0.00 | 0.18 |
| As34 | 2.52 | −0.09 0.00 2.52 | 0.24 |
| As30 | 2.54 | 1.31 1.99 −0.89 | 0.05 |
| As14 | 2.55 | 1.29 −2.01 −0.88 | 0.05 |
| Sn46 | 2.69 | −2.34 −0.01 −1.33 | 0.37 |
| Sn40 | 3.69 | −1.86 −2.02 2.46 | 0.06 |
| Sn48 | 3.69 | −1.87 2.02 2.46 | 0.05 |
| Sn37 | 3.85 | 0.17 −1.93 −3.32 | 0.25 |
| Sn45 | 3.85 | 0.18 1.92 −3.33 | 0.24 |
| As29 | 3.96 | −3.45 1.92 0.30 | 0.19 |
| As13 | 3.96 | −3.45 −1.92 0.30 | 0.19 |
| Al5 | 4.05 | 0.11 4.05 −0.16 | 0.02 |
| Al1 | 4.07 | 0.10 −4.07 −0.14 | 0.02 |
| Cs57 | 4.39 | 3.78 −0.01 −2.22 | 0.04 |
| As33 | 5.48 | −3.74 0.00 −4.00 | 0.65 |
| Cs50 | 9.01 | −6.14 −0.01 −6.59 | 0.69 |

VASP's levels round the last filled one were these, in eV.

```
 k-point     1 :       0.1880    0.2280   -0.2920
  band No.  band energies     occupation
    212       2.9624      2.00000
    213       3.0257      2.00000
    214       3.1567      2.00000
    215       3.2341      2.00000
    216       3.3494      2.00000
    217       4.2487      2.00000
    218       5.2253      0.00000
    219       5.2837      0.00000
    220       5.3247      0.00000
    221       5.3547      0.00000
    222       5.4146      0.00000
    223       5.5091      0.00000
```

The mean potential at the atoms differs from the perfect cell's so that +0.016 eV is added to each, and the perfect cell's highest filled level, 3.402 eV, is taken away. The shares are from VASP's projections on the atoms.

| Band | Level (eV) | Filling | Atoms spanned | Largest shares |
|---|---|---|---|---|
| 217 | 0.86 | 1.00 | 8.9 | Sn46 20%, As33 19%, Ge12 16% |
| 218 | 1.84 | 0.00 | 26.7 | Sn38 9%, Sn42 6%, Sn46 5% |

VASP's potentials at the atoms were these, in eV.

```
       1 -79.6003       2 -79.7298       3 -79.7415       4 -79.4642       5 -79.5978
       6 -79.7568       7 -79.7386       8 -79.5572       9 -79.7405      10 -79.7241
      11 -79.4632      12 -36.5507      13 -54.9475      14 -54.8196      15 -54.3691
      16 -54.8543      17 -54.6363      18 -54.9435      19 -54.3806      20 -54.9780
      21 -55.0577      22 -54.6796      23 -54.3937      24 -54.9104      25 -54.6326
      26 -54.9396      27 -54.4015      28 -54.9848      29 -54.9384      30 -54.8187
      31 -54.3470      32 -54.8560      33 -54.0117      34 -55.0982      35 -54.3904
      36 -55.0142      37-108.6134      38-108.6367      39-108.6274      40-108.6690
      41-108.6211      42-108.6357      43-108.6413      44-108.7264      45-108.6183
      46-108.1671      47-108.6801      48-108.6701      49 -53.1790      50 -53.3364
      51 -53.8113      52 -53.7660      53 -53.1710      54 -53.7720      55 -53.8153
      56 -53.9131      57 -53.2169      58 -53.7663      59 -53.8032      60 -53.8380
```

The point-charge model gives +0.141 eV for the images. Beyond 5.72 Å the 36 far atoms' potentials differ from the model's by −0.021 V, with a scatter of 0.086 V. So E_corr = 0.141 − (−1)(−0.021) = +0.120 eV.

E_defect − E_perfect = −1052.3600 − (−1051.3864) = −0.974 eV.

With the second sampling of k the same atoms gave this.

```
   1 F= -.10494992E+04 E0= -.10494992E+04  d E =-.340466E-27
```

There the difference is −1049.4992 − (−1048.4227) = −1.076 eV. The error bar is √(0.103² + 0.086² + 0.000²), which is rounded to 0.14 eV.

Against the pure elements, with E_F = 0, E_f = −0.974 + (0.120) + (−6.666) − (−13.784) + (−1)(3.465) = 2.80 ± 0.14 eV. It becomes 2.80 + (−0.90) − (0.00) = 1.90 eV when As-rich and 2.80 + (−0.81) − (0.00) = 1.99 eV when As-poor.

##### Its transition levels

Its lowest states cross where E_F = (1.64 − (0.49))/1 = 1.14 eV, from +1 to 0 and E_F = (2.80 − (1.64))/1 = 1.16 eV, from 0 to −1.

#### The Te-on-As substitute, on site As3

##### Charge +1

VASP printed this energy after each step of the relaxation, in eV, and then these last iterations.

```
   1 F= -.10654531E+04 E0= -.10654531E+04  d E =-.324872E-14
   1 F= -.10661894E+04 E0= -.10661894E+04  d E =-.106619E+04
   2 F= -.10661866E+04 E0= -.10661866E+04  d E =-.106619E+04
   3 F= -.10663164E+04 E0= -.10663164E+04  d E =-.106632E+04
   4 F= -.10663165E+04 E0= -.10663165E+04  d E =-.106632E+04
   5 F= -.10663242E+04 E0= -.10663242E+04  d E =-.106632E+04
   1 F= -.10663244E+04 E0= -.10663244E+04  d E =-.200168E-30

       N       E                     dE             d eps       ncg     rms          rms(c)
...
DAV:   2    -0.106638432198E+04    0.17665E+00   -0.56028E-01   508   0.185E+00    0.102E+00
DAV:   3    -0.106631876234E+04    0.65560E-01   -0.38513E-01   556   0.120E+00    0.507E-01
DAV:   4    -0.106632570874E+04   -0.69464E-02   -0.91344E-02   536   0.584E-01    0.324E-01
DAV:   5    -0.106632479652E+04    0.91222E-03   -0.52456E-03   488   0.152E-01    0.196E-01
DAV:   6    -0.106632442852E+04    0.36800E-03   -0.25840E-03   440   0.973E-02    0.618E-02
DAV:   7    -0.106632440952E+04    0.18997E-04   -0.60301E-04   384   0.628E-02
   1 F= -.10663244E+04 E0= -.10663244E+04  d E =-.200168E-30

  free  energy   TOTEN  =     -1066.32440952 eV
  energy  without entropy=    -1066.32440952  energy(sigma->0) =    -1066.32440952
```

At this charge every ion could keep its nominal one. It started from the perfect crystal's positions, slightly shaken. In 7 steps F fell by 0.87 eV, E0 ended at −1066.3244 eV, and the largest force ended at 0.023 eV/Å. Its electrons are even in number, and this run had no unpaired spins. The relaxation and the second sampling of k took 12 min of wall time on 16 CPU cores.

Its atoms are Al 1 to 12, As 13 to 35, Sn 36 to 47, Te 48 and Cs 49 to 60. These are the relaxed atoms nearest to the defect, and any others that moved far.

| Atom | From the defect (Å) | Offset x, y, z (Å) | Moved (Å) |
|---|---|---|---|
| Te48 (the defect's) | 0.00 | 0.00 0.00 0.00 | 0.09 |
| Al2 | 2.74 | −2.74 0.00 0.09 | 0.16 |
| Al11 | 2.75 | −0.83 2.23 −1.38 | 0.23 |
| Al3 | 2.75 | −0.84 −2.23 −1.38 | 0.23 |
| Cs50 | 3.71 | 0.49 −2.10 3.02 | 0.12 |
| Cs58 | 3.72 | 0.50 2.11 3.02 | 0.13 |
| Cs60 | 3.87 | 3.22 2.08 −0.59 | 0.09 |
| Cs52 | 3.88 | 3.22 −2.08 −0.59 | 0.10 |
| As19 | 4.05 | −3.29 2.05 −1.18 | 0.04 |
| As27 | 4.06 | −3.29 −2.06 −1.18 | 0.03 |
| As15 | 4.09 | −0.10 −4.09 0.04 | 0.04 |
| As23 | 4.10 | −0.10 4.09 0.04 | 0.04 |
| Sn47 | 4.27 | 0.53 2.05 −3.71 | 0.06 |
| Sn39 | 4.27 | 0.53 −2.05 −3.71 | 0.06 |

VASP's levels round the last filled one were these, in eV.

```
 k-point     1 :       0.1880    0.2280   -0.2920
  band No.  band energies     occupation
    211       2.8146      2.00000
    212       2.9930      2.00000
    213       3.1734      2.00000
    214       3.2976      2.00000
    215       3.4002      2.00000
    216       3.4294      2.00000
    217       5.3022      0.00000
    218       5.3680      0.00000
    219       5.4389      0.00000
    220       5.4838      0.00000
    221       5.5123      0.00000
    222       5.6514      0.00000
```

The mean potential at the atoms differs from the perfect cell's so that −0.087 eV is added to each, and the perfect cell's highest filled level, 3.402 eV, is taken away. The shares are from VASP's projections on the atoms.

| Band | Level (eV) | Filling | Atoms spanned | Largest shares |
|---|---|---|---|---|
| 216 | −0.06 | 1.00 | 35.5 | Sn43 5%, Sn42 5%, As34 5% |
| 217 | 1.81 | 0.00 | 31.5 | As33 8%, Sn47 7%, As26 5% |

VASP's potentials at the atoms were these, in eV.

```
       1 -79.3839       2 -79.9675       3 -79.8673       4 -79.3935       5 -79.3846
       6 -79.6275       7 -79.5962       8 -79.3903       9 -79.4124      10 -79.6291
      11 -79.8720      12 -79.3774      13 -54.9124      14 -54.4798      15 -54.3117
      16 -54.7950      17 -54.4736      18 -54.7857      19 -54.3774      20 -54.9521
      21 -54.8829      22 -54.4711      23 -54.3105      24 -54.7908      25 -54.4678
      26 -54.7842      27 -54.3785      28 -54.8944      29 -54.9172      30 -54.4727
      31 -54.7672      32 -54.4757      33 -54.8662      34 -54.2181      35 -54.8951
      36-108.4738      37-108.4608      38-108.6094      39-108.6013      40-108.4695
      41-108.4599      42-108.5305      43-108.5337      44-108.4535      45-108.4675
      46-108.5318      47-108.6038      48 -95.5477      49 -53.0059      50 -53.6018
      51 -53.5340      52 -53.7365      53 -52.9946      54 -53.5604      55 -53.5351
      56 -53.7800      57 -52.9928      58 -53.5993      59 -53.5372      60 -53.7345
```

The point-charge model gives +0.141 eV for the images. Beyond 5.72 Å the 39 far atoms' potentials differ from the model's by −0.081 V, with a scatter of 0.014 V. So E_corr = 0.141 − (+1)(−0.081) = +0.222 eV.

E_defect − E_perfect = −1066.3244 − (−1051.3864) = −14.938 eV.

With the second sampling of k the same atoms gave this.

```
   1 F= -.10633579E+04 E0= -.10633579E+04  d E =-.314842E-33
```

There the difference is −1063.3579 − (−1048.4227) = −14.935 eV. The error bar is √(0.003² + 0.014² + 0.000²), which is rounded to 0.02 eV.

Against the pure elements, with E_F = 0, E_f = −14.938 + (0.222) + (−14.594) − (−25.246) + (+1)(3.465) = −0.60 ± 0.02 eV. It becomes −0.60 + (−0.31) − (−1.53) = 0.62 eV when As-rich and −0.60 + (−0.42) − (−1.67) = 0.65 eV when As-poor.

##### Charge 0

VASP printed this energy after each step of the relaxation, in eV, and then these last iterations.

```
   1 F= -.10608022E+04 E0= -.10608015E+04  d E =-.133905E-02  mag=     0.9999
   1 F= -.10609292E+04 E0= -.10609292E+04  d E =-.106093E+04  mag=     1.0000
   2 F= -.10610692E+04 E0= -.10610692E+04  d E =-.106107E+04  mag=     1.0000
   3 F= -.10610752E+04 E0= -.10610752E+04  d E =-.106108E+04  mag=     1.0000
   4 F= -.10610927E+04 E0= -.10610927E+04  d E =-.106109E+04  mag=     1.0000
   5 F= -.10610929E+04 E0= -.10610929E+04  d E =-.106109E+04  mag=     1.0000
   6 F= -.10610946E+04 E0= -.10610946E+04  d E =-.106109E+04  mag=     1.0000
   1 F= -.10610951E+04 E0= -.10610951E+04  d E =-.174326E-09  mag=     1.0000
   1 F= -.10610958E+04 E0= -.10610958E+04  d E =-.754607E-11  mag=     1.0000

       N       E                     dE             d eps       ncg     rms          rms(c)
...
DAV:   3    -0.106109323965E+04    0.91022E-01   -0.39914E-01  1184   0.138E+00    0.670E-01
DAV:   4    -0.106109857253E+04   -0.53329E-02   -0.14512E-01  1152   0.754E-01    0.414E-01
DAV:   5    -0.106109705273E+04    0.15198E-02   -0.13931E-02  1040   0.274E-01    0.265E-01
DAV:   6    -0.106109605705E+04    0.99568E-03   -0.51594E-03  1024   0.152E-01    0.859E-02
DAV:   7    -0.106109586508E+04    0.19197E-03   -0.24653E-03   976   0.122E-01    0.549E-02
DAV:   8    -0.106109584072E+04    0.24364E-04   -0.43359E-04   736   0.591E-02
   1 F= -.10610958E+04 E0= -.10610958E+04  d E =-.754607E-11  mag=     1.0000

  free  energy   TOTEN  =     -1061.09584072 eV
  energy  without entropy=    -1061.09584072  energy(sigma->0) =    -1061.09584072
```

It started from PET-MAD's structure, with the bonds round one or two ions bent to hold the extra charge, slightly shaken. In 9 steps F fell by 0.29 eV, E0 ended at −1061.0958 eV, and the largest force ended at 0.052 eV/Å. The cell's moment is 1.00 μB. The relaxation and the second sampling of k took 19 min of wall time on 16 CPU cores.

Its atoms are Al 1 to 12, As 13 to 35, Sn 36 to 47, Te 48 and Cs 49 to 60. These are the relaxed atoms nearest to the defect, and any others that moved far or hold much spin, with the moments that VASP found in their spheres.

| Atom | From the defect (Å) | Offset x, y, z (Å) | Moved (Å) | Moment (μB) |
|---|---|---|---|---|
| Te48 (the defect's) | 0.00 | 0.00 0.00 0.00 | 0.06 | 0.01 |
| Al2 | 2.71 | −2.71 −0.03 0.04 | 0.18 | 0.01 |
| Al3 | 2.76 | −0.79 −2.26 −1.39 | 0.22 | 0.00 |
| Al11 | 2.83 | −0.84 2.29 −1.44 | 0.35 | 0.02 |
| Cs58 | 3.69 | 0.56 2.07 3.01 | 0.13 | 0.00 |
| Cs50 | 3.71 | 0.56 −2.12 3.00 | 0.11 | 0.00 |
| Cs60 | 3.87 | 3.23 2.04 −0.63 | 0.09 | 0.00 |
| Cs52 | 3.91 | 3.24 −2.10 −0.62 | 0.08 | 0.00 |
| As19 | 4.04 | −3.28 2.04 −1.20 | 0.06 | 0.00 |
| As27 | 4.05 | −3.25 −2.10 −1.22 | 0.06 | 0.00 |
| As23 | 4.07 | −0.08 4.07 0.08 | 0.09 | 0.01 |
| As15 | 4.12 | −0.07 −4.12 0.05 | 0.05 | 0.01 |
| Sn47 | 4.26 | 0.54 2.02 −3.71 | 0.05 | 0.04 |
| Sn39 | 4.29 | 0.60 −2.07 −3.71 | 0.07 | 0.00 |

VASP's levels round the last filled one were these, in eV.

```
 spin component 1
 k-point     1 :       0.1880    0.2280   -0.2920
  band No.  band energies     occupation
    212       2.9562      1.00000
    213       3.1524      1.00000
    214       3.2702      1.00000
    215       3.3734      1.00000
    216       3.4053      1.00000
    217       5.1232      1.00000
    218       5.3214      0.00000
    219       5.3854      0.00000
    220       5.4500      0.00000
    221       5.4787      0.00000
    222       5.6081      0.00000
    223       5.6479      0.00000
 spin component 2
 k-point     1 :       0.1880    0.2280   -0.2920
  band No.  band energies     occupation
    211       2.7894      1.00000
    212       2.9665      1.00000
    213       3.1676      1.00000
    214       3.2826      1.00000
    215       3.3831      1.00000
    216       3.4169      1.00000
    217       5.3072      0.00000
    218       5.3599      0.00000
    219       5.4277      0.00000
    220       5.4818      0.00000
    221       5.4989      0.00000
    222       5.6453      0.00000
```

The mean potential at the atoms differs from the perfect cell's so that −0.080 eV is added to each, and the perfect cell's highest filled level, 3.402 eV, is taken away. The shares are from VASP's projections on the atoms.

| Spin | Band | Level (eV) | Filling | Atoms spanned | Largest shares |
|---|---|---|---|---|---|
| up | 217 | 1.64 | 1.00 | 21.7 | Sn47 13%, As33 11%, As18 4% |
| up | 218 | 1.84 | 0.00 | 30.4 | Sn36 6%, As31 6%, Sn40 6% |
| down | 216 | −0.06 | 1.00 | 35.5 | Sn43 6%, Sn42 5%, As34 5% |
| down | 217 | 1.83 | 0.00 | 38.2 | Sn36 5%, Sn38 5%, As24 5% |

The orbital that holds the electron, or part of it, spans 21.7 atoms and lies near the conduction band's edge, so the electron has gone to the band. From this start the defect doesn't localise that carrier, so this isn't counted as a charge state of its own. The carrier is taken as free, which leaves out any weaker binding.

##### Its transition levels

Only charge +1 counts as a state of its own, so no level is found.

#### The Ag-on-Sn substitute, on site Sn1

##### Charge 0

VASP printed this energy after each step of the relaxation, in eV, and then these last iterations.

```
   1 F= -.10461246E+04 E0= -.10461246E+04  d E =-.938922E-05  mag=     1.0001
   1 F= -.10461548E+04 E0= -.10461548E+04  d E =-.104615E+04  mag=     0.9998
   2 F= -.10463686E+04 E0= -.10463686E+04  d E =-.104637E+04  mag=     0.9998
   3 F= -.10463672E+04 E0= -.10463672E+04  d E =-.104637E+04  mag=     0.9999
   4 F= -.10463855E+04 E0= -.10463855E+04  d E =-.104639E+04  mag=     0.9999
   5 F= -.10463859E+04 E0= -.10463859E+04  d E =-.104639E+04  mag=     1.0000
   6 F= -.10463879E+04 E0= -.10463879E+04  d E =-.104639E+04  mag=     1.0000
   1 F= -.10463881E+04 E0= -.10463881E+04  d E =-.266918E-06  mag=     1.0000

       N       E                     dE             d eps       ncg     rms          rms(c)
...
DAV:   2    -0.104640286195E+04    0.52127E-01   -0.16835E-01  1028   0.995E-01    0.747E-01
DAV:   3    -0.104638618562E+04    0.16676E-01   -0.12275E-01  1088   0.635E-01    0.295E-01
DAV:   4    -0.104638826422E+04   -0.20786E-02   -0.22493E-02   976   0.317E-01    0.191E-01
DAV:   5    -0.104638825839E+04    0.58358E-05   -0.20178E-03   960   0.985E-02    0.706E-02
DAV:   6    -0.104638809686E+04    0.16153E-03   -0.90651E-04   800   0.746E-02    0.257E-02
DAV:   7    -0.104638811192E+04   -0.15057E-04   -0.20401E-04   576   0.325E-02
   1 F= -.10463881E+04 E0= -.10463881E+04  d E =-.266918E-06  mag=     1.0000

  free  energy   TOTEN  =     -1046.38811192 eV
  energy  without entropy=    -1046.38811165  energy(sigma->0) =    -1046.38811178
```

It started from PET-MAD's structure, with the bonds round one or two ions bent to hold the extra charge, slightly shaken. In 8 steps F fell by 0.26 eV, E0 ended at −1046.3881 eV, and the largest force ended at 0.014 eV/Å. The cell's moment is 1.00 μB. The relaxation and the second sampling of k took 17 min of wall time on 16 CPU cores.

Its atoms are Al 1 to 12, As 13 to 36, Ag 37, Sn 38 to 48 and Cs 49 to 60. These are the relaxed atoms nearest to the defect, and any others that moved far or hold much spin, with the moments that VASP found in their spheres.

| Atom | From the defect (Å) | Offset x, y, z (Å) | Moved (Å) | Moment (μB) |
|---|---|---|---|---|
| Ag37 (the defect's) | 0.00 | 0.00 0.00 0.00 | 0.25 | 0.04 |
| As28 | 2.54 | 0.71 1.99 −1.42 | 0.23 | 0.01 |
| As36 | 2.57 | 0.75 −2.01 −1.40 | 0.20 | 0.04 |
| As30 | 2.58 | 0.80 −0.02 2.45 | 0.14 | 0.08 |
| Al12 | 2.65 | −2.42 0.02 −1.07 | 0.35 | 0.00 |
| Al5 | 3.73 | −0.40 1.98 3.13 | 0.11 | 0.00 |
| Al9 | 3.77 | −0.40 −2.01 3.16 | 0.12 | 0.00 |
| Cs53 | 3.97 | 3.21 2.13 0.96 | 0.16 | 0.00 |
| Cs57 | 3.98 | 3.21 −2.13 1.01 | 0.12 | 0.00 |
| Sn42 | 4.11 | −0.20 4.10 −0.15 | 0.05 | 0.01 |
| Sn38 | 4.12 | −0.19 −4.11 −0.15 | 0.05 | 0.00 |
| As33 | 4.16 | −3.68 −1.94 −0.21 | 0.28 | 0.01 |
| Sn47 | 4.18 | −0.77 −2.07 −3.55 | 0.04 | 0.04 |
| As25 | 4.21 | −3.72 1.96 −0.22 | 0.24 | 0.01 |

VASP's levels round the last filled one were these, in eV.

```
 spin component 1
 k-point     1 :       0.1880    0.2280   -0.2920
  band No.  band energies     occupation
    210       2.8187      1.00000
    211       2.9397      1.00000
    212       3.0742      1.00000
    213       3.1934      1.00000
    214       3.2628      1.00000
    215       3.3899      1.00000
    216       4.6283      0.00000
    217       5.2154      0.00000
    218       5.3041      0.00000
    219       5.3650      0.00000
    220       5.3782      0.00000
    221       5.4393      0.00000
 spin component 2
 k-point     1 :       0.1880    0.2280   -0.2920
  band No.  band energies     occupation
    209       2.7858      1.00000
    210       2.8430      1.00000
    211       2.9771      1.00000
    212       3.1222      1.00000
    213       3.2400      1.00000
    214       3.3022      1.00000
    215       3.5205      0.00000
    216       4.6623      0.00000
    217       5.2266      0.00000
    218       5.3166      0.00000
    219       5.3749      0.00000
    220       5.3918      0.00000
```

The mean potential at the atoms differs from the perfect cell's so that +0.074 eV is added to each, and the perfect cell's highest filled level, 3.402 eV, is taken away. The shares are from VASP's projections on the atoms.

| Spin | Band | Level (eV) | Filling | Atoms spanned | Largest shares |
|---|---|---|---|---|---|
| up | 215 | 0.06 | 1.00 | 31.5 | As30 7%, Sn47 6%, Ag37 5% |
| up | 216 | 1.30 | 0.00 | 8.1 | Ag37 25%, Al12 17%, As28 9% |
| down | 214 | −0.03 | 1.00 | 30.1 | As17 6%, As22 6%, Sn38 5% |
| down | 215 | 0.19 | 0.00 | 21.6 | As30 12%, Ag37 8%, Sn47 7% |
| down | 216 | 1.33 | 0.00 | 8.3 | Ag37 25%, Al12 18%, As28 9% |

The orbital that holds the hole, or part of it, spans 21.6 atoms and lies near the valence band's edge, so the hole has gone to the band. From this start the defect doesn't localise that carrier, so this isn't counted as a charge state of its own. The carrier is taken as free, which leaves out any weaker binding.

##### Charge −1

VASP printed this energy after each step of the relaxation, in eV, and then these last iterations.

```
   1 F= -.10423350E+04 E0= -.10423350E+04  d E =-.480550E-26
   1 F= -.10426459E+04 E0= -.10426459E+04  d E =-.104265E+04
   2 F= -.10428379E+04 E0= -.10428379E+04  d E =-.104284E+04
   3 F= -.10428700E+04 E0= -.10428700E+04  d E =-.104287E+04
   4 F= -.10428924E+04 E0= -.10428924E+04  d E =-.104289E+04
   5 F= -.10429039E+04 E0= -.10429039E+04  d E =-.104290E+04
   6 F= -.10429088E+04 E0= -.10429088E+04  d E =-.104291E+04
   7 F= -.10429112E+04 E0= -.10429112E+04  d E =-.104291E+04
   8 F= -.10429122E+04 E0= -.10429122E+04  d E =-.104291E+04
   1 F= -.10429124E+04 E0= -.10429124E+04  d E =-.229527E-26

       N       E                     dE             d eps       ncg     rms          rms(c)
...
DAV:   2    -0.104293787308E+04    0.81799E-01   -0.29522E-01   508   0.138E+00    0.118E+00
DAV:   3    -0.104290828992E+04    0.29583E-01   -0.21591E-01   568   0.952E-01    0.461E-01
DAV:   4    -0.104291300549E+04   -0.47156E-02   -0.47857E-02   512   0.477E-01    0.284E-01
DAV:   5    -0.104291267785E+04    0.32764E-03   -0.32419E-03   504   0.145E-01    0.107E-01
DAV:   6    -0.104291242267E+04    0.25518E-03   -0.22408E-03   432   0.108E-01    0.424E-02
DAV:   7    -0.104291244371E+04   -0.21039E-04   -0.46684E-04   392   0.530E-02
   1 F= -.10429124E+04 E0= -.10429124E+04  d E =-.229527E-26

  free  energy   TOTEN  =     -1042.91244371 eV
  energy  without entropy=    -1042.91244371  energy(sigma->0) =    -1042.91244371
```

At this charge every ion could keep its nominal one. It started from the perfect crystal's positions, slightly shaken. In 10 steps F fell by 0.58 eV, E0 ended at −1042.9124 eV, and the largest force ended at 0.023 eV/Å. Its electrons are even in number, and this run had no unpaired spins. The relaxation and the second sampling of k took 12 min of wall time on 16 CPU cores.

Its atoms are Al 1 to 12, As 13 to 36, Ag 37, Sn 38 to 48 and Cs 49 to 60. These are the relaxed atoms nearest to the defect, and any others that moved far.

| Atom | From the defect (Å) | Offset x, y, z (Å) | Moved (Å) |
|---|---|---|---|
| Ag37 (the defect's) | 0.00 | 0.00 0.00 0.00 | 0.31 |
| As28 | 2.57 | 0.70 1.96 −1.51 | 0.28 |
| As30 | 2.58 | 0.93 0.02 2.40 | 0.26 |
| As36 | 2.58 | 0.73 −1.95 −1.52 | 0.25 |
| Al12 | 2.62 | −2.34 0.03 −1.18 | 0.40 |
| Al9 | 3.64 | −0.33 −1.96 3.06 | 0.17 |
| Al5 | 3.66 | −0.33 1.99 3.06 | 0.16 |
| Cs57 | 3.96 | 3.24 −2.11 0.87 | 0.14 |
| Cs53 | 3.98 | 3.24 2.16 0.85 | 0.17 |
| Sn38 | 4.09 | −0.17 −4.08 −0.27 | 0.04 |
| Sn42 | 4.12 | −0.17 4.11 −0.27 | 0.03 |
| Sn46 | 4.13 | −2.87 −1.98 2.21 | 0.15 |
| As33 | 4.14 | −3.66 −1.91 −0.32 | 0.28 |
| Sn43 | 4.15 | −2.88 2.02 2.21 | 0.15 |

VASP's levels round the last filled one were these, in eV.

```
 k-point     1 :       0.1880    0.2280   -0.2920
  band No.  band energies     occupation
    210       2.8471      2.00000
    211       2.9927      2.00000
    212       3.1071      2.00000
    213       3.2190      2.00000
    214       3.2851      2.00000
    215       3.4394      2.00000
    216       4.6917      0.00000
    217       5.2175      0.00000
    218       5.2913      0.00000
    219       5.3486      0.00000
    220       5.3757      0.00000
    221       5.4258      0.00000
```

The mean potential at the atoms differs from the perfect cell's so that +0.060 eV is added to each, and the perfect cell's highest filled level, 3.402 eV, is taken away. The shares are from VASP's projections on the atoms.

| Band | Level (eV) | Filling | Atoms spanned | Largest shares |
|---|---|---|---|---|
| 215 | 0.10 | 1.00 | 25.9 | As30 10%, Ag37 7%, Sn47 6% |
| 216 | 1.35 | 0.00 | 8.4 | Ag37 25%, Al12 17%, As28 9% |

VASP's potentials at the atoms were these, in eV.

```
       1 -79.6000       2 -79.7789       3 -79.7969       4 -79.5649       5 -79.4764
       6 -79.7683       7 -79.7889       8 -79.5628       9 -79.4749      10 -79.7568
      11 -79.7898      12 -79.9297      13 -55.1089      14 -54.6468      15 -54.4276
      16 -54.9443      17 -54.7442      18 -54.9693      19 -54.4171      20 -55.0393
      21 -55.1054      22 -54.6419      23 -54.4183      24 -54.9428      25 -54.7264
      26 -54.9038      27 -54.4012      28 -54.7984      29 -55.0758      30 -54.0857
      31 -54.4288      32 -54.8187      33 -54.7259      34 -54.9071      35 -54.3994
      36 -54.7820      37 -80.3048      38-108.5405      39-108.7110      40-108.7511
      41-108.7339      42-108.5382      43-108.6452      44-108.6301      45-108.7350
      46-108.6451      47-108.6326      48-108.7228      49 -53.4104      50 -53.8988
      51 -53.7906      52 -53.9568      53 -53.3208      54 -53.8388      55 -53.5927
      56 -53.9454      57 -53.2990      58 -53.8737      59 -53.8083      60 -53.9287
```

The point-charge model gives +0.141 eV for the images. Beyond 5.72 Å the 35 far atoms' potentials differ from the model's by +0.050 V, with a scatter of 0.060 V. So E_corr = 0.141 − (−1)(0.050) = +0.191 eV.

E_defect − E_perfect = −1042.9124 − (−1051.3864) = 8.474 eV.

With the second sampling of k the same atoms gave this.

```
   1 F= -.10396969E+04 E0= -.10396969E+04  d E =-.214898E-25
```

There the difference is −1039.6969 − (−1048.4227) = 8.726 eV. The error bar is √(0.252² + 0.060² + 0.000²), which is rounded to 0.26 eV.

Against the pure elements, with E_F = 0, E_f = 8.474 + (0.191) + (−24.336) − (−21.045) + (−1)(3.465) = 1.91 ± 0.26 eV. It becomes 1.91 + (−0.11) − (0.00) = 1.80 eV when As-rich and 1.91 + (−0.06) − (0.00) = 1.85 eV when As-poor.

##### Its transition levels

Only charge −1 counts as a state of its own, so no level is found.

#### The La-on-Sn substitute, on site Sn1

##### Charge +1

VASP printed this energy after each step of the relaxation, in eV, and then these last iterations.

```
   1 F= -.10591052E+04 E0= -.10591052E+04  d E =-.799169E-23
   1 F= -.10605334E+04 E0= -.10605334E+04  d E =-.106053E+04
   2 F= -.10612359E+04 E0= -.10612359E+04  d E =-.106124E+04
   3 F= -.10616476E+04 E0= -.10616476E+04  d E =-.106165E+04
   4 F= -.10617499E+04 E0= -.10617499E+04  d E =-.106175E+04
   5 F= -.10617980E+04 E0= -.10617980E+04  d E =-.106180E+04
   6 F= -.10618095E+04 E0= -.10618095E+04  d E =-.106181E+04
   7 F= -.10618144E+04 E0= -.10618144E+04  d E =-.106181E+04
   8 F= -.10618160E+04 E0= -.10618160E+04  d E =-.106182E+04
   1 F= -.10618167E+04 E0= -.10618167E+04  d E =-.179392E-19

       N       E                     dE             d eps       ncg     rms          rms(c)
...
DAV:   2    -0.106184832615E+04    0.82622E-01   -0.30121E-01   672   0.187E+00    0.874E-01
DAV:   3    -0.106181175175E+04    0.36574E-01   -0.19249E-01   568   0.853E-01    0.310E-01
DAV:   4    -0.106181714653E+04   -0.53948E-02   -0.57733E-02   656   0.528E-01    0.235E-01
DAV:   5    -0.106181690563E+04    0.24090E-03   -0.27053E-03   568   0.152E-01    0.153E-01
DAV:   6    -0.106181668528E+04    0.22035E-03   -0.19860E-03   440   0.934E-02    0.386E-02
DAV:   7    -0.106181670563E+04   -0.20349E-04   -0.68235E-04   424   0.702E-02
   1 F= -.10618167E+04 E0= -.10618167E+04  d E =-.179392E-19

  free  energy   TOTEN  =     -1061.81670563 eV
  energy  without entropy=    -1061.81670563  energy(sigma->0) =    -1061.81670563
```

At this charge every ion could keep its nominal one. It started from the perfect crystal's positions, slightly shaken. In 10 steps F fell by 2.71 eV, E0 ended at −1061.8167 eV, and the largest force ended at 0.033 eV/Å. Its electrons are even in number, and this run had no unpaired spins. The relaxation and the second sampling of k took 15 min of wall time on 16 CPU cores.

Its atoms are Al 1 to 12, As 13 to 36, Sn 37 to 47, Cs 48 to 59 and La 60. These are the relaxed atoms nearest to the defect, and any others that moved far.

| Atom | From the defect (Å) | Offset x, y, z (Å) | Moved (Å) |
|---|---|---|---|
| La60 (the defect's) | 0.00 | 0.00 0.00 0.00 | 0.70 |
| As30 | 2.93 | 1.77 0.02 2.33 | 0.32 |
| As36 | 3.00 | 1.64 −1.92 −1.61 | 0.16 |
| As28 | 3.00 | 1.63 1.95 −1.60 | 0.18 |
| Al12 | 3.10 | −2.60 0.02 −1.70 | 0.85 |
| As33 | 3.49 | −2.86 −1.96 −0.41 | 0.27 |
| As25 | 3.52 | −2.85 2.02 −0.42 | 0.28 |
| Sn45 | 3.60 | −2.09 −1.96 2.18 | 0.17 |
| Sn42 | 3.61 | −2.09 1.99 2.17 | 0.17 |
| Al9 | 3.65 | 0.52 −1.97 3.03 | 0.24 |
| Al5 | 3.66 | 0.52 2.00 3.02 | 0.24 |
| Sn37 | 4.12 | 0.65 −4.05 −0.34 | 0.04 |
| Sn41 | 4.15 | 0.65 4.09 −0.33 | 0.05 |
| As32 | 4.23 | −1.67 0.02 −3.89 | 0.27 |

VASP's levels round the last filled one were these, in eV.

```
 k-point     1 :       0.1880    0.2280   -0.2920
  band No.  band energies     occupation
    209       2.7625      2.00000
    210       2.9463      2.00000
    211       2.9947      2.00000
    212       3.2646      2.00000
    213       3.2961      2.00000
    214       3.4610      2.00000
    215       4.6216      0.00000
    216       5.1527      0.00000
    217       5.2500      0.00000
    218       5.3557      0.00000
    219       5.4117      0.00000
    220       5.4392      0.00000
```

The mean potential at the atoms differs from the perfect cell's so that −0.061 eV is added to each, and the perfect cell's highest filled level, 3.402 eV, is taken away. The shares are from VASP's projections on the atoms.

| Band | Level (eV) | Filling | Atoms spanned | Largest shares |
|---|---|---|---|---|
| 214 | 0.00 | 1.00 | 28 | Sn39 8%, Sn40 7%, As27 6% |
| 215 | 1.16 | 0.00 | 15.1 | Al12 17%, La60 11%, Sn42 7% |
| 216 | 1.69 | 0.00 | 17.9 | La60 12%, Sn45 11%, Sn42 11% |

VASP's potentials at the atoms were these, in eV.

```
       1 -79.4686       2 -79.5214       3 -79.5554       4 -79.5722       5 -79.5704
       6 -79.5437       7 -79.5372       8 -79.5719       9 -79.5809      10 -79.5401
      11 -79.5327      12 -80.0354      13 -55.1238      14 -54.5844      15 -54.1738
      16 -54.8167      17 -54.6514      18 -54.7835      19 -54.1782      20 -54.9308
      21 -55.1082      22 -54.5816      23 -54.1684      24 -54.8180      25 -54.9905
      26 -54.8472      27 -54.1651      28 -54.4620      29 -55.1365      30 -54.1706
      31 -54.1762      32 -55.0292      33 -54.9826      34 -54.8481      35 -54.1784
      36 -54.4637      37-108.5066      38-108.5963      39-108.5626      40-108.5735
      41-108.5049      42-108.8484      43-108.5822      44-108.5678      45-108.8528
      46-108.5837      47-108.6041      48 -53.2739      49 -53.5508      50 -53.5561
      51 -53.5598      52 -53.1263      53 -53.5432      54 -53.4082      55 -53.6099
      56 -53.1219      57 -53.5401      58 -53.5654      59 -53.5392      60-106.3436
```

The point-charge model gives +0.141 eV for the images. Beyond 5.72 Å the 34 far atoms' potentials differ from the model's by −0.044 V, with a scatter of 0.068 V. So E_corr = 0.141 − (+1)(−0.044) = +0.185 eV.

E_defect − E_perfect = −1061.8167 − (−1051.3864) = −10.430 eV.

With the second sampling of k the same atoms gave this.

```
   1 F= -.10589455E+04 E0= -.10589455E+04  d E =-.128325E-39
```

There the difference is −1058.9455 − (−1048.4227) = −10.523 eV. The error bar is √(0.092² + 0.068² + 0.001²), which is rounded to 0.12 eV.

Against the pure elements, with E_F = 0, E_f = −10.430 + (0.185) + (−24.336) − (−29.510) + (+1)(3.465) = −1.61 ± 0.12 eV. It becomes −1.61 + (−0.11) − (−3.41) = 1.69 eV when As-rich and −1.61 + (−0.06) − (−3.30) = 1.64 eV when As-poor.

##### Charge 0

VASP printed this energy after each step of the relaxation, in eV, and then these last iterations.

```
   1 F= -.10569386E+04 E0= -.10569386E+04  d E =-.109473E-37  mag=     1.0000
   1 F= -.10573781E+04 E0= -.10573781E+04  d E =-.105738E+04  mag=     1.0000
   2 F= -.10574859E+04 E0= -.10574859E+04  d E =-.105749E+04  mag=     1.0000
   3 F= -.10575686E+04 E0= -.10575686E+04  d E =-.105757E+04  mag=     1.0000
   4 F= -.10575842E+04 E0= -.10575842E+04  d E =-.105758E+04  mag=     1.0000
   5 F= -.10575942E+04 E0= -.10575942E+04  d E =-.105759E+04  mag=     1.0000
   6 F= -.10575966E+04 E0= -.10575966E+04  d E =-.105760E+04  mag=     1.0000
   7 F= -.10575985E+04 E0= -.10575985E+04  d E =-.105760E+04  mag=     1.0000
   8 F= -.10575988E+04 E0= -.10575988E+04  d E =-.105760E+04  mag=     1.0000
   9 F= -.10575991E+04 E0= -.10575991E+04  d E =-.105760E+04  mag=     1.0000
   1 F= -.10575991E+04 E0= -.10575991E+04  d E =-.226866E-13  mag=     1.0000

       N       E                     dE             d eps       ncg     rms          rms(c)
...
DAV:   2    -0.105761388290E+04    0.46522E-01   -0.16004E-01  1272   0.135E+00    0.518E-01
DAV:   3    -0.105759682782E+04    0.17055E-01   -0.11260E-01  1160   0.850E-01    0.199E-01
DAV:   4    -0.105759933187E+04   -0.25040E-02   -0.26069E-02  1264   0.413E-01    0.150E-01
DAV:   5    -0.105759923700E+04    0.94867E-04   -0.19025E-03  1232   0.128E-01    0.998E-02
DAV:   6    -0.105759911487E+04    0.12213E-03   -0.77594E-04   840   0.837E-02    0.278E-02
DAV:   7    -0.105759913319E+04   -0.18322E-04   -0.31656E-04   664   0.520E-02
   1 F= -.10575991E+04 E0= -.10575991E+04  d E =-.226866E-13  mag=     1.0000

  free  energy   TOTEN  =     -1057.59913319 eV
  energy  without entropy=    -1057.59913319  energy(sigma->0) =    -1057.59913319
```

It has 1 electron more than the nominal charges would give. It started from PET-MAD's structure, with the bonds round one or two ions bent to hold the extra charge, slightly shaken. In 11 steps F fell by 0.66 eV, E0 ended at −1057.5991 eV, and the largest force ended at 0.018 eV/Å. The cell's moment is 1.00 μB. The relaxation and the second sampling of k took 23 min of wall time on 16 CPU cores.

Its atoms are Al 1 to 12, As 13 to 36, Sn 37 to 47, Cs 48 to 59 and La 60. These are the relaxed atoms nearest to the defect, and any others that moved far or hold much spin, with the moments that VASP found in their spheres.

| Atom | From the defect (Å) | Offset x, y, z (Å) | Moved (Å) | Moment (μB) |
|---|---|---|---|---|
| La60 (the defect's) | 0.00 | 0.00 0.00 0.00 | 0.79 | 0.01 |
| As30 | 3.01 | 1.84 0.02 2.38 | 0.17 | 0.01 |
| As36 | 3.01 | 1.85 −1.93 −1.39 | 0.14 | 0.00 |
| As28 | 3.01 | 1.83 1.95 −1.38 | 0.16 | 0.00 |
| Al12 | 3.25 | −2.82 0.03 −1.61 | 1.24 | 0.13 |
| As33 | 3.37 | −2.73 −1.97 −0.20 | 0.23 | 0.01 |
| As25 | 3.41 | −2.73 2.03 −0.20 | 0.23 | 0.02 |
| Sn45 | 3.65 | −1.95 −1.99 2.36 | 0.13 | 0.02 |
| Sn42 | 3.67 | −1.95 2.02 2.36 | 0.13 | 0.02 |
| Al9 | 3.78 | 0.65 −1.95 3.17 | 0.19 | 0.00 |
| Al5 | 3.80 | 0.65 1.99 3.17 | 0.19 | 0.00 |
| As32 | 3.82 | −1.38 0.01 −3.57 | 0.20 | 0.03 |
| Sn46 | 4.11 | 0.33 −2.07 −3.53 | 0.11 | 0.02 |
| Sn43 | 4.12 | 0.31 2.09 −3.53 | 0.10 | 0.01 |
| Cs49 | 6.61 | −5.38 −2.12 −3.20 | 0.33 | 0.01 |
| Cs57 | 6.63 | −5.38 2.16 −3.21 | 0.33 | 0.01 |

VASP's levels round the last filled one were these, in eV.

```
 spin component 1
 k-point     1 :       0.1880    0.2280   -0.2920
  band No.  band energies     occupation
    210       2.9412      1.00000
    211       3.0172      1.00000
    212       3.2523      1.00000
    213       3.3098      1.00000
    214       3.4204      1.00000
    215       3.9303      1.00000
    216       5.1222      0.00000
    217       5.2702      0.00000
    218       5.3527      0.00000
    219       5.4346      0.00000
    220       5.4726      0.00000
    221       5.5402      0.00000
 spin component 2
 k-point     1 :       0.1880    0.2280   -0.2920
  band No.  band energies     occupation
    209       2.8019      1.00000
    210       2.9603      1.00000
    211       3.0693      1.00000
    212       3.2616      1.00000
    213       3.3218      1.00000
    214       3.4368      1.00000
    215       4.8381      0.00000
    216       5.1704      0.00000
    217       5.2886      0.00000
    218       5.3725      0.00000
    219       5.4467      0.00000
    220       5.4801      0.00000
```

The mean potential at the atoms differs from the perfect cell's so that −0.070 eV is added to each, and the perfect cell's highest filled level, 3.402 eV, is taken away. The shares are from VASP's projections on the atoms.

| Spin | Band | Level (eV) | Filling | Atoms spanned | Largest shares |
|---|---|---|---|---|---|
| up | 215 | 0.46 | 1.00 | 15.7 | Al12 17%, As32 9%, As25 8% |
| up | 216 | 1.65 | 0.00 | 19.4 | Sn45 13%, Sn42 12%, As33 6% |
| down | 214 | −0.04 | 1.00 | 30.3 | Sn39 7%, Sn40 6%, As27 5% |
| down | 215 | 1.37 | 0.00 | 15.4 | Al12 18%, Sn42 7%, La60 7% |
| down | 216 | 1.70 | 0.00 | 20.4 | Sn45 13%, Sn42 10%, La60 6% |

E_defect − E_perfect = −1057.5991 − (−1051.3864) = −6.213 eV.

With the second sampling of k the same atoms gave this.

```
   1 F= -.10547120E+04 E0= -.10547120E+04  d E =-.448934E-18  mag=     1.0000
```

There the difference is −1054.7120 − (−1048.4227) = −6.289 eV. The error bar is √(0.077² + 0.000²), which is rounded to 0.08 eV.

Against the pure elements, with E_F = 0, E_f = −6.213 + (−24.336) − (−29.510) = −1.04 ± 0.08 eV. It becomes −1.04 + (−0.11) − (−3.41) = 2.26 eV when As-rich and −1.04 + (−0.06) − (−3.30) = 2.20 eV when As-poor.

##### Charge −1

VASP printed this energy after each step of the relaxation, in eV, and then these last iterations.

```
   1 F= -.10528753E+04 E0= -.10528753E+04  d E =-.442906E-11
   1 F= -.10530252E+04 E0= -.10530252E+04  d E =-.105303E+04
   2 F= -.10530862E+04 E0= -.10530862E+04  d E =-.105309E+04
   3 F= -.10531056E+04 E0= -.10531056E+04  d E =-.105311E+04
   4 F= -.10531095E+04 E0= -.10531095E+04  d E =-.105311E+04
   5 F= -.10531127E+04 E0= -.10531127E+04  d E =-.105311E+04
   6 F= -.10531135E+04 E0= -.10531135E+04  d E =-.105311E+04
   1 F= -.10531141E+04 E0= -.10531141E+04  d E =-.187423E-17

       N       E                     dE             d eps       ncg     rms          rms(c)
...
DAV:   2    -0.105313774440E+04    0.70084E-01   -0.22435E-01   660   0.164E+00    0.778E-01
DAV:   3    -0.105311001094E+04    0.27733E-01   -0.15508E-01   600   0.945E-01    0.287E-01
DAV:   4    -0.105311449016E+04   -0.44792E-02   -0.45443E-02   656   0.506E-01    0.215E-01
DAV:   5    -0.105311418906E+04    0.30110E-03   -0.21900E-03   592   0.181E-01    0.134E-01
DAV:   6    -0.105311407452E+04    0.11455E-03   -0.20934E-03   504   0.119E-01    0.385E-02
DAV:   7    -0.105311407132E+04    0.32028E-05   -0.59298E-04   400   0.681E-02
   1 F= -.10531141E+04 E0= -.10531141E+04  d E =-.187423E-17

  free  energy   TOTEN  =     -1053.11407132 eV
  energy  without entropy=    -1053.11407132  energy(sigma->0) =    -1053.11407132
```

It has 2 electrons more than the nominal charges would give. It started from the neutral state's atoms. In 8 steps F fell by 0.24 eV, E0 ended at −1053.1141 eV, and the largest force ended at 0.019 eV/Å. Its electrons are even in number, and this run had no unpaired spins. The relaxation and the second sampling of k took 9 min of wall time on 16 CPU cores.

Its atoms are Al 1 to 12, As 13 to 36, Sn 37 to 47, Cs 48 to 59 and La 60. These are the relaxed atoms nearest to the defect, and any others that moved far.

| Atom | From the defect (Å) | Offset x, y, z (Å) | Moved (Å) |
|---|---|---|---|
| La60 (the defect's) | 0.00 | 0.00 0.00 0.00 | 0.89 |
| As28 | 3.03 | 1.96 1.95 −1.22 | 0.17 |
| As36 | 3.03 | 1.99 −1.93 −1.22 | 0.16 |
| As30 | 3.09 | 1.89 0.02 2.44 | 0.11 |
| As33 | 3.28 | −2.64 −1.95 −0.06 | 0.22 |
| As25 | 3.31 | −2.64 1.99 −0.06 | 0.21 |
| Al12 | 3.42 | −3.01 0.03 −1.62 | 1.57 |
| As32 | 3.52 | −1.18 0.00 −3.32 | 0.22 |
| Sn45 | 3.69 | −1.84 −2.02 2.48 | 0.12 |
| Sn42 | 3.70 | −1.83 2.05 2.48 | 0.12 |
| Al9 | 3.90 | 0.74 −1.95 3.29 | 0.17 |
| Al5 | 3.91 | 0.74 1.98 3.29 | 0.16 |
| Sn46 | 4.00 | 0.50 −2.06 −3.38 | 0.16 |
| Sn43 | 4.01 | 0.47 2.09 −3.39 | 0.14 |
| Cs49 | 6.57 | −5.38 −2.16 −3.08 | 0.45 |
| Cs57 | 6.57 | 4.28 −3.92 −3.08 | 0.46 |

VASP's levels round the last filled one were these, in eV.

```
 k-point     1 :       0.1880    0.2280   -0.2920
  band No.  band energies     occupation
    210       2.9667      2.00000
    211       3.1065      2.00000
    212       3.2538      2.00000
    213       3.3583      2.00000
    214       3.4212      2.00000
    215       4.1783      2.00000
    216       5.1333      0.00000
    217       5.2876      0.00000
    218       5.3486      0.00000
    219       5.4195      0.00000
    220       5.4996      0.00000
    221       5.5327      0.00000
```

The mean potential at the atoms differs from the perfect cell's so that −0.081 eV is added to each, and the perfect cell's highest filled level, 3.402 eV, is taken away. The shares are from VASP's projections on the atoms.

| Band | Level (eV) | Filling | Atoms spanned | Largest shares |
|---|---|---|---|---|
| 215 | 0.70 | 1.00 | 12.4 | Al12 22%, As32 9%, As25 7% |
| 216 | 1.65 | 0.00 | 20.6 | Sn45 12%, Sn42 11%, As33 6% |

VASP's potentials at the atoms were these, in eV.

```
       1 -79.5345       2 -79.6805       3 -79.6898       4 -79.4871       5 -79.4538
       6 -79.6638       7 -79.6361       8 -79.4822       9 -79.4684      10 -79.6549
      11 -79.6679      12 -78.8587      13 -55.1328      14 -54.5792      15 -54.2943
      16 -54.8347      17 -54.6347      18 -54.9122      19 -54.3268      20 -54.8912
      21 -55.1136      22 -54.5754      23 -54.2916      24 -54.8338      25 -54.5057
      26 -54.9102      27 -54.3163      28 -54.3819      29 -55.0546      30 -53.9375
      31 -54.2918      32 -54.5685      33 -54.5206      34 -54.9154      35 -54.3234
      36 -54.3859      37-108.4786      38-108.6696      39-108.5929      40-108.6782
      41-108.4727      42-108.6396      43-108.5025      44-108.6624      45-108.6613
      46-108.4982      47-108.6471      48 -53.1754      49 -53.2302      50 -53.7394
      51 -53.7946      52 -53.0923      53 -53.7537      54 -53.6338      55 -53.8624
      56 -53.0783      57 -53.1969      58 -53.7465      59 -53.7809      60-106.1142
```

The point-charge model gives +0.141 eV for the images. Beyond 5.72 Å the 33 far atoms' potentials differ from the model's by −0.071 V, with a scatter of 0.113 V. So E_corr = 0.141 − (−1)(−0.071) = +0.070 eV.

E_defect − E_perfect = −1053.1141 − (−1051.3864) = −1.728 eV.

With the second sampling of k the same atoms gave this.

```
   1 F= -.10502692E+04 E0= -.10502692E+04  d E =-.311943E-39
```

There the difference is −1050.2693 − (−1048.4227) = −1.847 eV. The error bar is √(0.119² + 0.113² + 0.001²), which is rounded to 0.17 eV.

Against the pure elements, with E_F = 0, E_f = −1.728 + (0.070) + (−24.336) − (−29.510) + (−1)(3.465) = 0.05 ± 0.17 eV. It becomes 0.05 + (−0.11) − (−3.41) = 3.35 eV when As-rich and 0.05 + (−0.06) − (−3.30) = 3.29 eV when As-poor.

##### Its transition levels

Its lowest states cross where E_F = (−1.04 − (−1.61))/1 = 0.57 eV, from +1 to 0 and E_F = (0.05 − (−1.04))/1 = 1.09 eV, from 0 to −1.

#### The Mg-on-Al substitute, on site Al2

##### Charge 0

VASP printed this energy after each step of the relaxation, in eV, and then these last iterations.

```
   1 F= -.10479757E+04 E0= -.10479757E+04  d E =-.346714E-06  mag=     1.0000
   1 F= -.10481763E+04 E0= -.10481763E+04  d E =-.104818E+04  mag=     1.0000
   2 F= -.10482104E+04 E0= -.10482104E+04  d E =-.104821E+04  mag=     1.0000
   3 F= -.10482347E+04 E0= -.10482347E+04  d E =-.104823E+04  mag=     1.0000
   4 F= -.10482398E+04 E0= -.10482398E+04  d E =-.104824E+04  mag=     1.0000
   5 F= -.10482417E+04 E0= -.10482417E+04  d E =-.104824E+04  mag=     1.0000
   1 F= -.10482421E+04 E0= -.10482421E+04  d E =-.134710E-06  mag=     1.0000

       N       E                     dE             d eps       ncg     rms          rms(c)
...
DAV:   2    -0.104826297136E+04    0.70666E-01   -0.23640E-01  1056   0.133E+00    0.752E-01
DAV:   3    -0.104823959410E+04    0.23377E-01   -0.19737E-01  1232   0.101E+00    0.340E-01
DAV:   4    -0.104824237598E+04   -0.27819E-02   -0.32856E-02  1016   0.490E-01    0.232E-01
DAV:   5    -0.104824233414E+04    0.41836E-04   -0.53938E-03  1048   0.159E-01    0.909E-02
DAV:   6    -0.104824204397E+04    0.29017E-03   -0.18611E-03   872   0.133E-01    0.385E-02
DAV:   7    -0.104824208718E+04   -0.43215E-04   -0.50851E-04   800   0.531E-02
   1 F= -.10482421E+04 E0= -.10482421E+04  d E =-.134710E-06  mag=     1.0000

  free  energy   TOTEN  =     -1048.24208718 eV
  energy  without entropy=    -1048.24208705  energy(sigma->0) =    -1048.24208711
```

It started from PET-MAD's structure, with the bonds round one or two ions bent to hold the extra charge, slightly shaken. In 7 steps F fell by 0.27 eV, E0 ended at −1048.2421 eV, and the largest force ended at 0.025 eV/Å. The cell's moment is 1.00 μB. The relaxation and the second sampling of k took 15 min of wall time on 16 CPU cores.

Its atoms are Mg 1, Al 2 to 12, As 13 to 36, Sn 37 to 48 and Cs 49 to 60. These are the relaxed atoms nearest to the defect, and any others that moved far or hold much spin, with the moments that VASP found in their spheres.

| Atom | From the defect (Å) | Offset x, y, z (Å) | Moved (Å) | Moment (μB) |
|---|---|---|---|---|
| Mg1 (the defect's) | 0.00 | 0.00 0.00 0.00 | 0.04 | 0.00 |
| As35 | 2.61 | −0.74 2.11 −1.34 | 0.12 | 0.04 |
| As19 | 2.61 | −0.74 −2.12 −1.33 | 0.10 | 0.04 |
| As23 | 2.64 | 2.63 0.00 −0.19 | 0.20 | 0.05 |
| Sn47 | 2.85 | −1.43 0.00 2.46 | 0.09 | 0.07 |
| Al8 | 2.98 | 1.74 2.03 −1.33 | 0.04 | 0.00 |
| Al11 | 2.99 | 1.74 −2.04 −1.33 | 0.04 | 0.00 |
| Cs52 | 4.01 | −3.95 0.00 −0.69 | 0.04 | 0.00 |
| Al7 | 4.07 | −0.02 4.07 −0.05 | 0.06 | 0.00 |
| Al3 | 4.08 | −0.02 −4.08 −0.05 | 0.05 | 0.00 |
| Cs59 | 4.35 | −1.30 −0.02 −4.15 | 0.03 | 0.00 |
| As36 | 4.53 | 0.29 0.00 4.53 | 0.03 | 0.02 |
| Cs58 | 4.55 | 3.00 −2.00 2.78 | 0.05 | 0.00 |
| As16 | 4.55 | −3.14 −2.06 2.58 | 0.04 | 0.02 |

VASP's levels round the last filled one were these, in eV.

```
 spin component 1
 k-point     1 :       0.1880    0.2280   -0.2920
  band No.  band energies     occupation
    211       2.7933      1.00000
    212       2.8671      1.00000
    213       3.1042      1.00000
    214       3.1768      1.00000
    215       3.2111      1.00000
    216       3.3963      1.00000
    217       5.2050      0.00000
    218       5.2401      0.00000
    219       5.3545      0.00000
    220       5.3923      0.00000
    221       5.4416      0.00000
    222       5.5351      0.00000
 spin component 2
 k-point     1 :       0.1880    0.2280   -0.2920
  band No.  band energies     occupation
    210       2.7371      1.00000
    211       2.8151      1.00000
    212       2.9532      1.00000
    213       3.1186      1.00000
    214       3.1877      1.00000
    215       3.2934      1.00000
    216       3.5310      0.00000
    217       5.2187      0.00000
    218       5.2558      0.00000
    219       5.3669      0.00000
    220       5.4015      0.00000
    221       5.4578      0.00000
```

The mean potential at the atoms differs from the perfect cell's so that +0.038 eV is added to each, and the perfect cell's highest filled level, 3.402 eV, is taken away. The shares are from VASP's projections on the atoms.

| Spin | Band | Level (eV) | Filling | Atoms spanned | Largest shares |
|---|---|---|---|---|---|
| up | 216 | 0.03 | 1.00 | 27.4 | Sn47 8%, As23 6%, Sn44 6% |
| up | 217 | 1.84 | 0.00 | 36.1 | As16 4%, Sn39 4%, As24 4% |
| down | 215 | −0.07 | 1.00 | 25.9 | Sn40 8%, Sn39 7%, Sn43 7% |
| down | 216 | 0.17 | 0.00 | 20.7 | Sn47 13%, As23 8%, Sn48 7% |

The orbital that holds the hole, or part of it, spans 20.7 atoms and lies near the valence band's edge, so the hole has gone to the band. From this start the defect doesn't localise that carrier, so this isn't counted as a charge state of its own. The carrier is taken as free, which leaves out any weaker binding.

##### Charge −1

VASP printed this energy after each step of the relaxation, in eV, and then these last iterations.

```
   1 F= -.10443648E+04 E0= -.10443648E+04  d E =-.928996E-34
   1 F= -.10445700E+04 E0= -.10445700E+04  d E =-.104457E+04
   2 F= -.10447038E+04 E0= -.10447038E+04  d E =-.104470E+04
   3 F= -.10447213E+04 E0= -.10447213E+04  d E =-.104472E+04
   4 F= -.10447401E+04 E0= -.10447401E+04  d E =-.104474E+04
   5 F= -.10447422E+04 E0= -.10447422E+04  d E =-.104474E+04
   6 F= -.10447442E+04 E0= -.10447442E+04  d E =-.104474E+04
   1 F= -.10447442E+04 E0= -.10447442E+04  d E =-.279096E-22

       N       E                     dE             d eps       ncg     rms          rms(c)
...
DAV:   2    -0.104475846928E+04    0.40660E-01   -0.14552E-01   508   0.949E-01    0.677E-01
DAV:   3    -0.104474194259E+04    0.16527E-01   -0.10389E-01   592   0.663E-01    0.286E-01
DAV:   4    -0.104474445111E+04   -0.25085E-02   -0.27133E-02   488   0.313E-01    0.183E-01
DAV:   5    -0.104474429759E+04    0.15352E-03   -0.14633E-03   464   0.982E-02    0.931E-02
DAV:   6    -0.104474417493E+04    0.12266E-03   -0.98404E-04   416   0.662E-02    0.288E-02
DAV:   7    -0.104474418296E+04   -0.80305E-05   -0.26775E-04   296   0.417E-02
   1 F= -.10447442E+04 E0= -.10447442E+04  d E =-.279096E-22

  free  energy   TOTEN  =     -1044.74418296 eV
  energy  without entropy=    -1044.74418296  energy(sigma->0) =    -1044.74418296
```

At this charge every ion could keep its nominal one. It started from the perfect crystal's positions, slightly shaken. In 8 steps F fell by 0.38 eV, E0 ended at −1044.7442 eV, and the largest force ended at 0.024 eV/Å. Its electrons are even in number, and this run had no unpaired spins. The relaxation and the second sampling of k took 10 min of wall time on 16 CPU cores.

Its atoms are Mg 1, Al 2 to 12, As 13 to 36, Sn 37 to 48 and Cs 49 to 60. These are the relaxed atoms nearest to the defect, and any others that moved far.

| Atom | From the defect (Å) | Offset x, y, z (Å) | Moved (Å) |
|---|---|---|---|
| Mg1 (the defect's) | 0.00 | 0.00 0.00 0.00 | 0.02 |
| As35 | 2.62 | −0.72 2.11 −1.37 | 0.13 |
| As19 | 2.62 | −0.71 −2.12 −1.37 | 0.13 |
| As23 | 2.64 | 2.63 0.00 −0.16 | 0.18 |
| Sn47 | 2.80 | −1.40 0.00 2.43 | 0.06 |
| Al8 | 2.99 | 1.76 2.01 −1.34 | 0.04 |
| Al11 | 2.99 | 1.76 −2.01 −1.34 | 0.03 |
| Cs52 | 3.98 | −3.92 0.00 −0.68 | 0.06 |
| Al7 | 4.05 | −0.02 4.05 −0.06 | 0.06 |
| Al3 | 4.05 | −0.01 −4.05 −0.06 | 0.06 |
| Cs59 | 4.34 | −1.28 −0.01 −4.15 | 0.04 |
| As36 | 4.55 | 0.29 0.00 4.54 | 0.06 |
| Cs58 | 4.55 | 3.00 −2.00 2.78 | 0.05 |
| Cs54 | 4.56 | 3.00 2.01 2.78 | 0.05 |

VASP's levels round the last filled one were these, in eV.

```
 k-point     1 :       0.1880    0.2280   -0.2920
  band No.  band energies     occupation
    211       2.8231      2.00000
    212       2.9524      2.00000
    213       3.0878      2.00000
    214       3.1572      2.00000
    215       3.2612      2.00000
    216       3.4703      2.00000
    217       5.1959      0.00000
    218       5.2375      0.00000
    219       5.3271      0.00000
    220       5.3774      0.00000
    221       5.4399      0.00000
    222       5.5199      0.00000
```

The mean potential at the atoms differs from the perfect cell's so that +0.024 eV is added to each, and the perfect cell's highest filled level, 3.402 eV, is taken away. The shares are from VASP's projections on the atoms.

| Band | Level (eV) | Filling | Atoms spanned | Largest shares |
|---|---|---|---|---|
| 216 | 0.09 | 1.00 | 22.3 | Sn47 11%, As23 8%, Sn48 6% |
| 217 | 1.82 | 0.00 | 35.4 | Sn38 5%, As18 5%, Sn40 4% |

VASP's potentials at the atoms were these, in eV.

```
       1 -40.5591       2 -79.6473       3 -79.5495       4 -79.6674       5 -79.6220
       6 -79.6237       7 -79.5495       8 -79.5090       9 -79.6509      10 -79.6542
      11 -79.5135      12 -79.6162      13 -55.1262      14 -54.7228      15 -54.2762
      16 -54.8701      17 -54.7377      18 -54.9371      19 -53.9286      20 -55.1183
      21 -55.1017      22 -54.7359      23 -53.9345      24 -54.9112      25 -54.7281
      26 -54.9065      27 -54.2278      28 -55.1171      29 -55.1088      30 -54.7165
      31 -54.2730      32 -54.8710      33 -54.7449      34 -54.9400      35 -53.9295
      36 -55.0308      37-108.7135      38-108.7365      39-108.6955      40-108.7312
      41-108.7339      42-108.7264      43-108.6945      44-108.6708      45-108.7078
      46-108.7372      47-108.4821      48-108.6781      49 -53.3209      50 -53.7510
      51 -53.6680      52 -53.8975      53 -53.3339      54 -53.7235      55 -53.6565
      56 -53.7845      57 -53.2984      58 -53.7184      59 -53.6775      60 -53.7825
```

The point-charge model gives +0.141 eV for the images. Beyond 5.72 Å the 36 far atoms' potentials differ from the model's by +0.023 V, with a scatter of 0.027 V. So E_corr = 0.141 − (−1)(0.023) = +0.164 eV.

E_defect − E_perfect = −1044.7442 − (−1051.3864) = 6.642 eV.

With the second sampling of k the same atoms gave this.

```
   1 F= -.10418104E+04 E0= -.10418104E+04  d E =-.377019E-27
```

There the difference is −1041.8104 − (−1048.4227) = 6.612 eV. The error bar is √(0.030² + 0.027² + 0.000²), which is rounded to 0.04 eV.

Against the pure elements, with E_F = 0, E_f = 6.642 + (0.164) + (−6.666) − (−4.028) + (−1)(3.465) = 0.70 ± 0.04 eV. It becomes 0.70 + (−0.90) − (−1.05) = 0.86 eV when As-rich and 0.70 + (−0.81) − (−0.98) = 0.88 eV when As-poor.

##### Its transition levels

Only charge −1 counts as a state of its own, so no level is found.

#### The H interstitial, from void 7

##### Charge +1

VASP printed this energy after each step of the relaxation, in eV, and then these last iterations.

```
   1 F= -.10581120E+04 E0= -.10581120E+04  d E =-.227884E-16
   1 F= -.10581286E+04 E0= -.10581286E+04  d E =-.105813E+04
   2 F= -.10581713E+04 E0= -.10581713E+04  d E =-.105817E+04
   3 F= -.10581735E+04 E0= -.10581735E+04  d E =-.105817E+04
   4 F= -.10581804E+04 E0= -.10581804E+04  d E =-.105818E+04
   5 F= -.10581805E+04 E0= -.10581805E+04  d E =-.105818E+04
   6 F= -.10581814E+04 E0= -.10581814E+04  d E =-.105818E+04
   1 F= -.10581815E+04 E0= -.10581815E+04  d E =-.442928E-28

       N       E                     dE             d eps       ncg     rms          rms(c)
...
DAV:   2    -0.105819844146E+04    0.49107E-01   -0.17363E-01   516   0.111E+00    0.736E-01
DAV:   3    -0.105817891374E+04    0.19528E-01   -0.13090E-01   584   0.772E-01    0.312E-01
DAV:   4    -0.105818184352E+04   -0.29298E-02   -0.32965E-02   488   0.368E-01    0.202E-01
DAV:   5    -0.105818165425E+04    0.18927E-03   -0.20691E-03   456   0.104E-01    0.912E-02
DAV:   6    -0.105818147495E+04    0.17930E-03   -0.10070E-03   416   0.908E-02    0.255E-02
DAV:   7    -0.105818149926E+04   -0.24314E-04   -0.34616E-04   312   0.462E-02
   1 F= -.10581815E+04 E0= -.10581815E+04  d E =-.442928E-28

  free  energy   TOTEN  =     -1058.18149926 eV
  energy  without entropy=    -1058.18149926  energy(sigma->0) =    -1058.18149926
```

At this charge every ion could keep its nominal one. It started from PET-MAD's structure, slightly shaken. In 8 steps F fell by 0.07 eV, E0 ended at −1058.1815 eV, and the largest force ended at 0.028 eV/Å. Its electrons are even in number, and this run had no unpaired spins. The relaxation and the second sampling of k took 10 min of wall time on 16 CPU cores.

Its atoms are H 1, Al 2 to 13, As 14 to 37, Sn 38 to 49 and Cs 50 to 61. These are the relaxed atoms nearest to the defect, and any others that moved far.

| Atom | From the defect (Å) | Offset x, y, z (Å) | Moved (Å) |
|---|---|---|---|
| H1 (the defect's) | 0.00 | 0.00 0.00 0.00 |  |
| Al12 | 1.74 | −0.64 0.00 1.61 | 0.27 |
| Sn49 | 1.83 | 1.11 0.00 −1.45 | 0.53 |
| As30 | 3.31 | −0.84 −0.01 −3.20 | 0.09 |
| As24 | 3.37 | 0.16 2.06 2.67 | 0.05 |
| As32 | 3.38 | 0.16 −2.07 2.67 | 0.05 |
| As20 | 3.43 | −3.07 −0.01 1.52 | 0.07 |
| As27 | 3.56 | 2.58 2.14 −1.21 | 0.12 |
| As35 | 3.57 | 2.58 −2.15 −1.21 | 0.12 |
| Cs61 | 4.00 | 3.41 −0.01 2.09 | 0.03 |
| Al11 | 4.18 | −2.35 2.07 2.77 | 0.07 |
| Al3 | 4.18 | −2.35 −2.08 2.76 | 0.07 |
| Sn45 | 4.29 | 0.74 4.10 −1.04 | 0.06 |
| Sn41 | 4.30 | 0.74 −4.11 −1.04 | 0.06 |

VASP's levels round the last filled one were these, in eV.

```
 k-point     1 :       0.1880    0.2280   -0.2920
  band No.  band energies     occupation
    211       2.6982      2.00000
    212       2.8632      2.00000
    213       3.0977      2.00000
    214       3.1867      2.00000
    215       3.2608      2.00000
    216       3.3589      2.00000
    217       5.0332      0.00000
    218       5.2551      0.00000
    219       5.3405      0.00000
    220       5.4031      0.00000
    221       5.4496      0.00000
    222       5.5131      0.00000
```

The mean potential at the atoms differs from the perfect cell's so that +0.002 eV is added to each, and the perfect cell's highest filled level, 3.402 eV, is taken away. The shares are from VASP's projections on the atoms.

| Band | Level (eV) | Filling | Atoms spanned | Largest shares |
|---|---|---|---|---|
| 216 | −0.04 | 1.00 | 27.7 | Sn44 8%, As16 6%, Sn41 6% |
| 217 | 1.63 | 0.00 | 9.8 | Sn49 25%, As30 12%, As27 9% |

VASP's potentials at the atoms were these, in eV.

```
       1 -35.9171       2 -79.5267       3 -79.6420       4 -79.6809       5 -79.4614
       6 -79.6194       7 -79.6050       8 -79.6829       9 -79.4621      10 -79.6172
      11 -79.6484      12 -79.7814      13 -79.4754      14 -55.0402      15 -54.6084
      16 -54.2629      17 -54.8022      18 -54.5531      19 -54.9312      20 -54.3292
      21 -54.9658      22 -55.0479      23 -54.6120      24 -54.3379      25 -54.7974
      26 -54.5999      27 -55.1797      28 -54.2666      29 -54.9603      30 -55.2739
      31 -54.6460      32 -54.3370      33 -54.8037      34 -54.6009      35 -55.1738
      36 -54.2687      37 -54.9677      38-108.5526      39-108.5998      40-108.5659
      41-108.7138      42-108.5534      43-108.6637      44-108.5578      45-108.7161
      46-108.5549      47-108.6626      48-108.5652      49-109.4072      50 -53.1333
      51 -53.5540      52 -53.6577      53 -53.7562      54 -53.0986      55 -53.5515
      56 -53.6106      57 -53.7548      58 -53.0976      59 -53.5723      60 -53.6553
      61 -53.8050
```

The point-charge model gives +0.141 eV for the images. Beyond 5.72 Å the 32 far atoms' potentials differ from the model's by +0.004 V, with a scatter of 0.027 V. So E_corr = 0.141 − (+1)(0.004) = +0.137 eV.

E_defect − E_perfect = −1058.1815 − (−1051.3864) = −6.795 eV.

With the second sampling of k the same atoms gave this.

```
   1 F= -.10552104E+04 E0= -.10552104E+04  d E =-.466358E-16
```

There the difference is −1055.2104 − (−1048.4227) = −6.788 eV. The error bar is √(0.007² + 0.027² + 0.000²), which is rounded to 0.03 eV.

Against the pure elements, with E_F = 0, E_f = −6.795 + (0.137) − (−3.397) + (+1)(3.465) = 0.20 ± 0.03 eV. It becomes 0.20 − (0.00) = 0.20 eV when As-rich and 0.20 − (0.00) = 0.20 eV when As-poor.

##### Charge 0

VASP printed this energy after each step of the relaxation, in eV, and then these last iterations.

```
   1 F= -.10528432E+04 E0= -.10528432E+04  d E =-.356253E-06  mag=     1.0000
   1 F= -.10531955E+04 E0= -.10531955E+04  d E =-.105320E+04  mag=     1.0000
   2 F= -.10532799E+04 E0= -.10532799E+04  d E =-.105328E+04  mag=     1.0000
   3 F= -.10533306E+04 E0= -.10533306E+04  d E =-.105333E+04  mag=     1.0000
   4 F= -.10533578E+04 E0= -.10533578E+04  d E =-.105336E+04  mag=     1.0000
   5 F= -.10533650E+04 E0= -.10533650E+04  d E =-.105337E+04  mag=     1.0000
   6 F= -.10533679E+04 E0= -.10533679E+04  d E =-.105337E+04  mag=     1.0000
   7 F= -.10533690E+04 E0= -.10533690E+04  d E =-.105337E+04  mag=     1.0000
   8 F= -.10533714E+04 E0= -.10533714E+04  d E =-.105337E+04  mag=     1.0000
   9 F= -.10532685E+04 E0= -.10532685E+04  d E =-.105327E+04  mag=     1.0000
  10 F= -.10533742E+04 E0= -.10533742E+04  d E =-.105337E+04  mag=     1.0000
  11 F= -.10533741E+04 E0= -.10533741E+04  d E =-.105337E+04  mag=     1.0000
  12 F= -.10533802E+04 E0= -.10533802E+04  d E =-.105338E+04  mag=     1.0000
  13 F= -.10533817E+04 E0= -.10533817E+04  d E =-.105338E+04  mag=     1.0000
  14 F= -.10533826E+04 E0= -.10533826E+04  d E =-.105338E+04  mag=     1.0000
   1 F= -.10533830E+04 E0= -.10533830E+04  d E =-.110943E-13  mag=     1.0000

       N       E                     dE             d eps       ncg     rms          rms(c)
...
DAV:   2    -0.105339784432E+04    0.35199E-01   -0.14001E-01  1064   0.102E+00    0.698E-01
DAV:   3    -0.105338152480E+04    0.16320E-01   -0.92912E-02  1152   0.679E-01    0.280E-01
DAV:   4    -0.105338340863E+04   -0.18838E-02   -0.25512E-02  1064   0.342E-01    0.183E-01
DAV:   5    -0.105338314810E+04    0.26053E-03   -0.18684E-03  1016   0.106E-01    0.104E-01
DAV:   6    -0.105338299785E+04    0.15025E-03   -0.94119E-04   888   0.684E-02    0.343E-02
DAV:   7    -0.105338299305E+04    0.47967E-05   -0.24868E-04   616   0.419E-02
   1 F= -.10533830E+04 E0= -.10533830E+04  d E =-.110943E-13  mag=     1.0000

  free  energy   TOTEN  =     -1053.38299305 eV
  energy  without entropy=    -1053.38299305  energy(sigma->0) =    -1053.38299305
```

It has 1 electron more than the nominal charges would give. It started from PET-MAD's structure, with the bonds round one or two ions bent to hold the extra charge, slightly shaken. In 16 steps F fell by 0.54 eV, E0 ended at −1053.3830 eV, and the largest force ended at 0.013 eV/Å. The cell's moment is 1.00 μB. The relaxation and the second sampling of k took 34 min of wall time on 16 CPU cores.

Its atoms are H 1, Al 2 to 13, As 14 to 37, Sn 38 to 49 and Cs 50 to 61. These are the relaxed atoms nearest to the defect, and any others that moved far or hold much spin, with the moments that VASP found in their spheres.

| Atom | From the defect (Å) | Offset x, y, z (Å) | Moved (Å) | Moment (μB) |
|---|---|---|---|---|
| H1 (the defect's) | 0.00 | 0.00 0.00 0.00 |  | 0.00 |
| Al12 | 1.70 | −0.72 −0.01 1.54 | 0.20 | 0.01 |
| Sn49 | 1.89 | 1.06 −0.01 −1.57 | 0.67 | 0.11 |
| As24 | 3.37 | 0.04 2.05 2.68 | 0.06 | 0.00 |
| As32 | 3.38 | 0.03 −2.06 2.68 | 0.07 | 0.00 |
| As30 | 3.47 | −1.23 −0.01 −3.24 | 0.20 | 0.17 |
| As20 | 3.51 | −3.18 0.00 1.48 | 0.04 | 0.00 |
| As27 | 3.60 | 2.60 2.20 −1.16 | 0.29 | 0.09 |
| As35 | 3.61 | 2.60 −2.21 −1.17 | 0.28 | 0.09 |
| Cs61 | 3.83 | 3.26 −0.01 2.02 | 0.02 | 0.00 |
| Al11 | 4.23 | −2.47 2.05 2.75 | 0.05 | 0.00 |
| Al3 | 4.23 | −2.48 −2.07 2.73 | 0.04 | 0.00 |
| Sn45 | 4.24 | 0.67 4.06 −1.04 | 0.04 | 0.00 |
| Sn41 | 4.26 | 0.67 −4.07 −1.04 | 0.04 | 0.00 |

VASP's levels round the last filled one were these, in eV.

```
 spin component 1
 k-point     1 :       0.1880    0.2280   -0.2920
  band No.  band energies     occupation
    212       2.8482      1.00000
    213       3.0648      1.00000
    214       3.1823      1.00000
    215       3.2652      1.00000
    216       3.3417      1.00000
    217       4.4147      1.00000
    218       5.2215      0.00000
    219       5.2526      0.00000
    220       5.3456      0.00000
    221       5.3855      0.00000
    222       5.4485      0.00000
    223       5.6072      0.00000
 spin component 2
 k-point     1 :       0.1880    0.2280   -0.2920
  band No.  band energies     occupation
    211       2.6945      1.00000
    212       2.8607      1.00000
    213       3.0742      1.00000
    214       3.1909      1.00000
    215       3.2738      1.00000
    216       3.3481      1.00000
    217       4.9439      0.00000
    218       5.2560      0.00000
    219       5.2818      0.00000
    220       5.3781      0.00000
    221       5.4136      0.00000
    222       5.4638      0.00000
```

The mean potential at the atoms differs from the perfect cell's so that −0.004 eV is added to each, and the perfect cell's highest filled level, 3.402 eV, is taken away. The shares are from VASP's projections on the atoms.

| Spin | Band | Level (eV) | Filling | Atoms spanned | Largest shares |
|---|---|---|---|---|---|
| up | 217 | 1.01 | 1.00 | 5.8 | Sn49 27%, As30 24%, As27 14% |
| up | 218 | 1.82 | 0.00 | 28.4 | Sn49 11%, Sn46 5%, As33 4% |
| down | 216 | −0.06 | 1.00 | 30.1 | Sn44 7%, Sn41 6%, As16 6% |
| down | 217 | 1.54 | 0.00 | 7.3 | Sn49 25%, As30 21%, As27 12% |

E_defect − E_perfect = −1053.3830 − (−1051.3864) = −1.997 eV.

With the second sampling of k the same atoms gave this.

```
   1 F= -.10505353E+04 E0= -.10505353E+04  d E =-.440858E-19  mag=     1.0000
```

There the difference is −1050.5353 − (−1048.4227) = −2.113 eV. The error bar is √(0.116² + 0.000²), which is rounded to 0.12 eV.

Against the pure elements, with E_F = 0, E_f = −1.997 − (−3.397) = 1.40 ± 0.12 eV. It becomes 1.40 − (0.00) = 1.40 eV when As-rich and 1.40 − (0.00) = 1.40 eV when As-poor.

##### Charge −1

VASP printed this energy after each step of the relaxation, in eV, and then these last iterations.

```
   1 F= -.10478282E+04 E0= -.10478261E+04  d E =-.414664E-02
   1 F= -.10483289E+04 E0= -.10483289E+04  d E =-.104833E+04
   2 F= -.10485310E+04 E0= -.10485310E+04  d E =-.104853E+04
   3 F= -.10486114E+04 E0= -.10486114E+04  d E =-.104861E+04
   4 F= -.10486847E+04 E0= -.10486847E+04  d E =-.104868E+04
   5 F= -.10488189E+04 E0= -.10488189E+04  d E =-.104882E+04
   6 F= -.10489421E+04 E0= -.10489421E+04  d E =-.104894E+04
   7 F= -.10490524E+04 E0= -.10490524E+04  d E =-.104905E+04
   8 F= -.10491747E+04 E0= -.10491747E+04  d E =-.104917E+04
   9 F= -.10492900E+04 E0= -.10492900E+04  d E =-.104929E+04
  10 F= -.10493887E+04 E0= -.10493887E+04  d E =-.104939E+04
  11 F= -.10494256E+04 E0= -.10494256E+04  d E =-.104943E+04
  12 F= -.10494673E+04 E0= -.10494673E+04  d E =-.104947E+04
  13 F= -.10494749E+04 E0= -.10494749E+04  d E =-.104947E+04
  14 F= -.10494776E+04 E0= -.10494776E+04  d E =-.104948E+04
  15 F= -.10494794E+04 E0= -.10494794E+04  d E =-.104948E+04
  16 F= -.10494812E+04 E0= -.10494812E+04  d E =-.104948E+04
  17 F= -.10494832E+04 E0= -.10494832E+04  d E =-.104948E+04
  18 F= -.10494870E+04 E0= -.10494870E+04  d E =-.104949E+04
  19 F= -.10494948E+04 E0= -.10494948E+04  d E =-.104949E+04
  20 F= -.10494972E+04 E0= -.10494972E+04  d E =-.104950E+04
  21 F= -.10495170E+04 E0= -.10495170E+04  d E =-.104952E+04
  22 F= -.10495745E+04 E0= -.10495745E+04  d E =-.104957E+04
  23 F= -.10496223E+04 E0= -.10496223E+04  d E =-.104962E+04
  24 F= -.10496692E+04 E0= -.10496692E+04  d E =-.104967E+04
  25 F= -.10497159E+04 E0= -.10497159E+04  d E =-.104972E+04
  26 F= -.10497366E+04 E0= -.10497366E+04  d E =-.104974E+04
  27 F= -.10497538E+04 E0= -.10497538E+04  d E =-.104975E+04
  28 F= -.10497610E+04 E0= -.10497610E+04  d E =-.104976E+04
  29 F= -.10497656E+04 E0= -.10497656E+04  d E =-.104977E+04
  30 F= -.10497678E+04 E0= -.10497678E+04  d E =-.104977E+04
   1 F= -.10497692E+04 E0= -.10497692E+04  d E =-.684145E-31

       N       E                     dE             d eps       ncg     rms          rms(c)
...
DAV:   2    -0.104980824464E+04    0.10411E+00   -0.39486E-01   520   0.157E+00    0.128E+00
DAV:   3    -0.104976324751E+04    0.44997E-01   -0.24780E-01   560   0.105E+00    0.522E-01
DAV:   4    -0.104976994729E+04   -0.66998E-02   -0.76058E-02   536   0.560E-01    0.310E-01
DAV:   5    -0.104976936340E+04    0.58388E-03   -0.39260E-03   528   0.176E-01    0.165E-01
DAV:   6    -0.104976916747E+04    0.19593E-03   -0.27804E-03   448   0.108E-01    0.580E-02
DAV:   7    -0.104976915176E+04    0.15713E-04   -0.62129E-04   408   0.612E-02
   1 F= -.10497692E+04 E0= -.10497692E+04  d E =-.684145E-31

  free  energy   TOTEN  =     -1049.76915176 eV
  energy  without entropy=    -1049.76915176  energy(sigma->0) =    -1049.76915176
```

It has 2 electrons more than the nominal charges would give. It started from PET-MAD's structure, slightly shaken. In 32 steps F fell by 1.94 eV, E0 ended at −1049.7692 eV, and the largest force ended at 0.055 eV/Å. Its electrons are even in number, and this run had no unpaired spins. The relaxation and the second sampling of k took 33 min of wall time on 16 CPU cores.

Its atoms are H 1, Al 2 to 13, As 14 to 37, Sn 38 to 49 and Cs 50 to 61. These are the relaxed atoms nearest to the defect, and any others that moved far.

| Atom | From the defect (Å) | Offset x, y, z (Å) | Moved (Å) |
|---|---|---|---|
| H1 (the defect's) | 0.00 | 0.00 0.00 0.00 |  |
| Al12 | 1.70 | 0.33 −1.20 1.17 | 0.60 |
| Sn49 | 2.77 | 1.94 −1.76 −0.91 | 0.15 |
| Cs60 | 2.83 | −2.51 0.39 −1.26 | 0.04 |
| Al8 | 2.93 | 0.51 2.43 1.55 | 0.04 |
| Sn45 | 3.11 | 1.83 2.37 −0.85 | 0.06 |
| As24 | 3.13 | 1.21 0.44 2.85 | 0.09 |
| As20 | 3.14 | −2.11 −1.59 1.69 | 0.17 |
| Al11 | 3.22 | −1.29 0.43 2.92 | 0.07 |
| As30 | 3.43 | 0.21 −1.68 −2.98 | 0.05 |
| As36 | 3.57 | −1.99 2.47 1.64 | 0.06 |
| As27 | 3.77 | 3.61 0.36 −1.04 | 0.02 |
| As22 | 3.82 | 0.16 2.40 −2.97 | 0.02 |
| Sn43 | 4.51 | 1.31 0.37 −4.30 | 0.02 |

VASP's levels round the last filled one were these, in eV.

```
 k-point     1 :       0.1880    0.2280   -0.2920
  band No.  band energies     occupation
    212       2.8229      2.00000
    213       3.1154      2.00000
    214       3.1583      2.00000
    215       3.2003      2.00000
    216       3.3438      2.00000
    217       3.5986      2.00000
    218       5.2228      0.00000
    219       5.3021      0.00000
    220       5.3493      0.00000
    221       5.3932      0.00000
    222       5.4749      0.00000
    223       5.5664      0.00000
```

The mean potential at the atoms differs from the perfect cell's so that −0.008 eV is added to each, and the perfect cell's highest filled level, 3.402 eV, is taken away. The shares are from VASP's projections on the atoms.

| Band | Level (eV) | Filling | Atoms spanned | Largest shares |
|---|---|---|---|---|
| 217 | 0.19 | 1.00 | 9.5 | As32 24%, Sn49 18%, H1 6% |
| 218 | 1.81 | 0.00 | 28.5 | Sn42 6%, Sn38 6%, As33 6% |

VASP's potentials at the atoms were these, in eV.

```
       1 -32.8908       2 -79.5916       3 -79.4507       4 -79.5310       5 -79.6021
       6 -79.5892       7 -79.6144       8 -79.5605       9 -79.6224      10 -79.5699
      11 -79.5904      12 -79.2790      13 -79.6246      14 -55.0609      15 -54.6742
      16 -54.2003      17 -54.9053      18 -54.7001      19 -54.7971      20 -54.0858
      21 -55.0760      22 -55.0642      23 -54.6980      24 -54.1420      25 -54.9168
      26 -54.6984      27 -54.8354      28 -54.2229      29 -55.1062      30 -55.0019
      31 -54.7015      32 -53.9001      33 -54.9364      34 -54.7028      35 -54.7900
      36 -54.2309      37 -55.1056      38-108.6928      39-108.6774      40-108.6582
      41-108.6391      42-108.7064      43-108.6635      44-108.6995      45-108.6180
      46-108.7121      47-108.6591      48-108.6915      49-108.4714      50 -53.2598
      51 -53.7001      52 -53.7071      53 -53.7960      54 -53.2896      55 -53.7220
      56 -53.7021      57 -53.8290      58 -53.2756      59 -53.6902      60 -53.4253
      61 -53.8317
```

The point-charge model gives +0.141 eV for the images. Beyond 5.72 Å the 36 far atoms' potentials differ from the model's by −0.010 V, with a scatter of 0.032 V. So E_corr = 0.141 − (−1)(−0.010) = +0.131 eV.

E_defect − E_perfect = −1049.7692 − (−1051.3864) = 1.617 eV.

With the second sampling of k the same atoms gave this.

```
   1 F= -.10469574E+04 E0= -.10469574E+04  d E =-.125511E-18
```

There the difference is −1046.9574 − (−1048.4227) = 1.465 eV. The error bar is √(0.152² + 0.032² + 0.002²), which is rounded to 0.16 eV.

Against the pure elements, with E_F = 0, E_f = 1.617 + (0.131) − (−3.397) + (−1)(3.465) = 1.68 ± 0.16 eV. It becomes 1.68 − (0.00) = 1.68 eV when As-rich and 1.68 − (0.00) = 1.68 eV when As-poor.

##### Its transition levels

Its lowest states cross where E_F = (1.68 − (0.20))/2 = 0.74 eV, from +1 to −1.

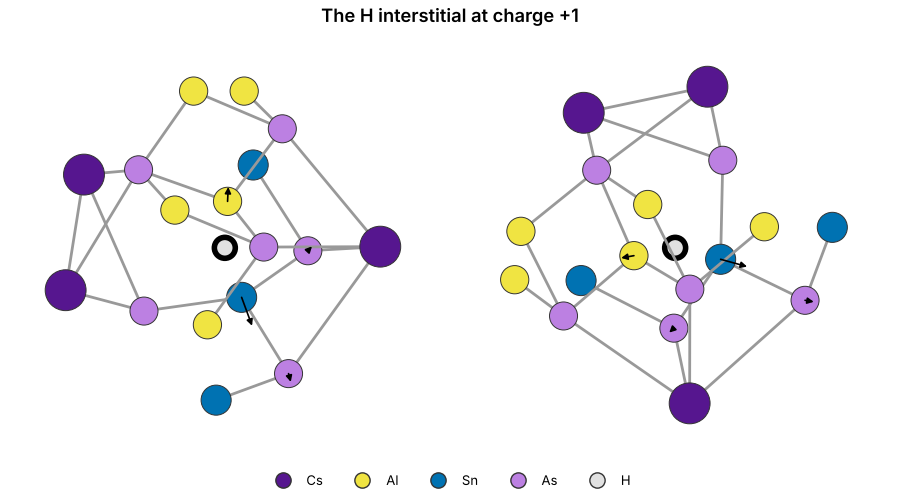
The relaxed atoms within 4.4 Å of the H interstitial at charge +1, in two views. The defect's own atom has a thick black ring. An arrow starts at an atom's new place and shows the move that brought it there, 2 times enlarged, where that is over 0.1 Å.

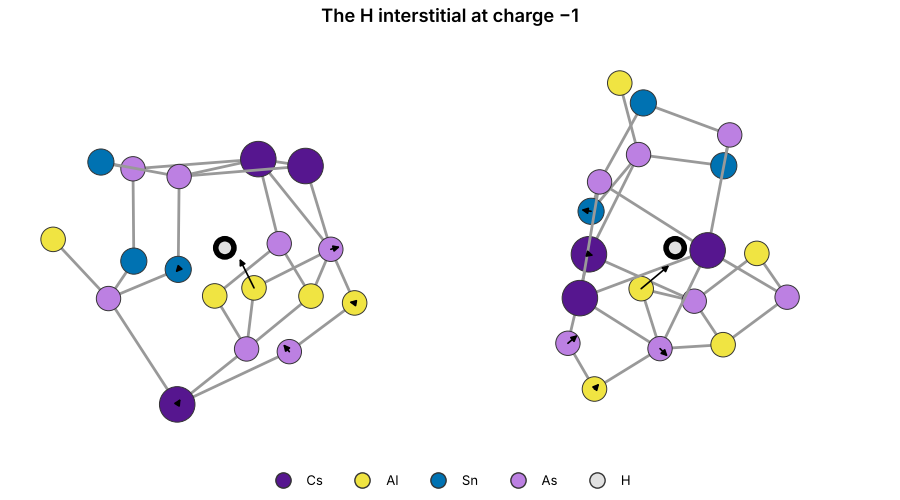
The relaxed atoms within 5.2 Å of the H interstitial at charge −1, in two views. The defect's own atom has a thick black ring. An arrow starts at an atom's new place and shows the move that brought it there, 2 times enlarged, where that is over 0.1 Å.

### All the dopants' energies

| Dopant | Charge | As-rich (eV) | As-poor (eV) | Error bar (eV) |
|---|---|---|---|---|
| Ge-on-Al substitute | +1 | −0.41 | −0.31 | 0.04 |
| Ge-on-Al substitute | 0 | 0.74 | 0.83 | 0.05 |
| Ge-on-Al substitute | −1 | 1.90 | 1.99 | 0.14 |
| Te-on-As substitute | +1 | 0.62 | 0.65 | 0.02 |
| Ag-on-Sn substitute | −1 | 1.80 | 1.85 | 0.26 |
| La-on-Sn substitute | +1 | 1.69 | 1.64 | 0.12 |
| La-on-Sn substitute | 0 | 2.26 | 2.20 | 0.08 |
| La-on-Sn substitute | −1 | 3.35 | 3.29 | 0.17 |
| Mg-on-Al substitute | −1 | 0.86 | 0.88 | 0.04 |
| H interstitial | +1 | 0.20 | 0.20 | 0.03 |
| H interstitial | 0 | 1.40 | 1.40 | 0.12 |
| H interstitial | −1 | 1.68 | 1.68 | 0.16 |

These are for a Fermi level at the valence band's top. A value that stays negative at the crystal's own Fermi level means that the dopant would alloy with it, or form a compound that wasn't counted.

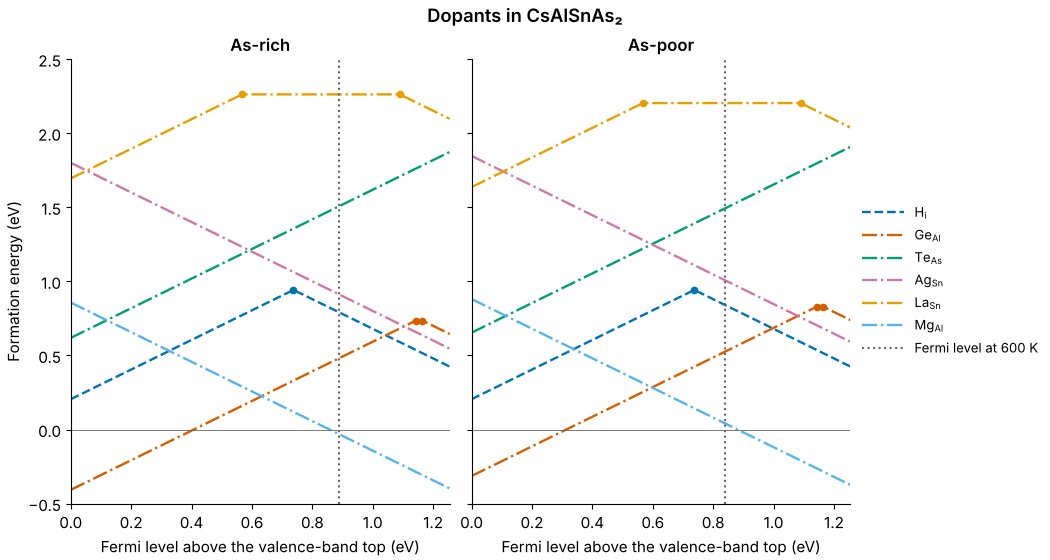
Each dopant's formation energy against the Fermi level, in the lowest of the charge states that gave an energy, under As-rich and As-poor conditions. A line's slope is the charge, and a dot is a transition level. Each dopant is as rich as its element and the binaries that were calculated allow, and its subscript is the site that it takes, or i between the sites. The dotted line is the Fermi level at which the undoped crystal is neutral at 600 K. Lines above 2.5 eV or below −0.5 eV are cut off.

| Dopant | Transition levels (eV above the valence band's top) |
|---|---|
| Ge-on-Al substitute | (+1/0) at 1.14 ± 0.08; (0/−1) at 1.16 ± 0.10 |
| Te-on-As substitute | +1 throughout, of the charges tried |
| Ag-on-Sn substitute | −1 throughout, of the charges tried |
| La-on-Sn substitute | (+1/0) at 0.57 ± 0.07; (0/−1) at 1.09 ± 0.12 |
| Mg-on-Al substitute | −1 throughout, of the charges tried |
| H interstitial | (+1/−1) at 0.74 ± 0.08 |

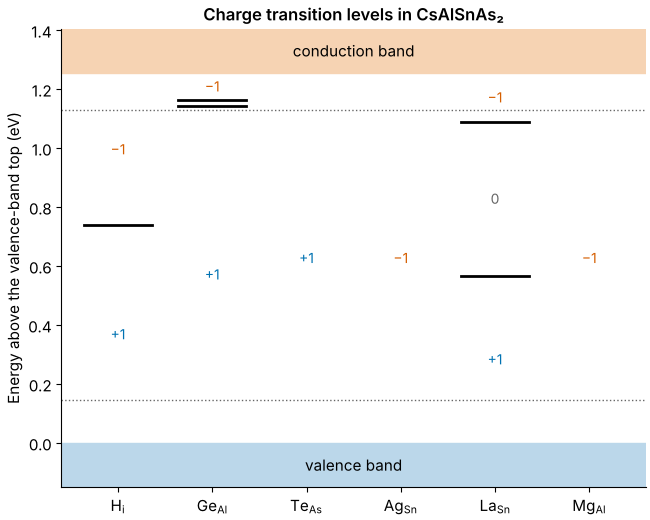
Each dopant's transition levels in the gap, as black bars, with the charge that it takes for a Fermi level between them. Only some charges were tried, so a level can be missing, most of all for a dear defect. One without a bar keeps one of those charges across the gap, and a range too narrow for a label has none. The band edges are HSE06's, and the dotted lines are those of r²SCAN+rVV10.

### What doping would give

For each dopant the neutrality of the crystal was solved again, with 1.0×10¹⁸ of its atoms per cm³ put in whether or not they would dissolve. The native defects reach equilibrium with them at 600 K, and all are then frozen and cooled to 300 K. Where native defects are cheap they take up a dopant's charge, and the carriers stay near the undoped crystal's, which has 7.5×10⁰ holes and 5.3×10¹⁵ electrons per cm³ when As-rich and 1.8×10¹ holes and 2.2×10¹⁵ electrons per cm³ when As-poor.

| Dopant | Condition | Fermi level at 600 K (eV) | Commonest native defect (cm⁻³) | Fermi level at 300 K (eV) | Free holes (cm⁻³) | Free electrons (cm⁻³) | Self-trapped carriers (cm⁻³) | The sought free carrier, middle 68% of 150 draws from the error bars |
|---|---|---|---|---|---|---|---|---|
| Ge-on-Al substitute | As-rich | 0.96 | Cs vacancy, 8.2×10¹⁷ | 1.07 | 1.2×10¹ | 3.2×10¹⁵ | not calculated | electrons, 1.9×10¹⁴ to 5.5×10¹⁵ |
| Ge-on-Al substitute | As-poor | 0.91 | Sn-on-As antisite, 8.8×10¹⁷ | 1.05 | 2.9×10¹ | 1.3×10¹⁵ | not calculated | electrons, 5.6×10¹³ to 4.7×10¹⁵ |
| Te-on-As substitute | As-rich | 0.96 | Cs vacancy, 8.5×10¹⁷ | 1.13 | 1.3×10⁰ | 3.1×10¹⁶ | not calculated | electrons, 7.0×10¹⁴ to 7.1×10¹⁶ |
| Te-on-As substitute | As-poor | 0.91 | Sn-on-As antisite, 8.9×10¹⁷ | 1.11 | 3.1×10⁰ | 1.3×10¹⁶ | not calculated | electrons, 2.3×10¹⁴ to 4.8×10¹⁶ |
| Ag-on-Sn substitute | As-rich | 0.81 | Sn-on-Al antisite, 1.1×10¹⁸ | 1.03 | 5.9×10¹ | 6.7×10¹⁴ | not calculated | holes, 2.2×10¹ to 4.1×10³ |
| Ag-on-Sn substitute | As-poor | 0.77 | Sn-on-Al antisite, 1.1×10¹⁸ | 1.01 | 1.5×10² | 2.7×10¹⁴ | not calculated | holes, 4.7×10¹ to 1.1×10⁴ |
| La-on-Sn substitute | As-rich | 0.89 | Sn-on-Al antisite, 2.7×10¹⁷ | 1.00 | 2.2×10² | 1.8×10¹⁴ | not calculated | electrons, 8.1×10¹⁰ to 8.8×10¹⁴ |
| La-on-Sn substitute | As-poor | 0.84 | Sn-on-Al antisite, 2.6×10¹⁷ | 0.96 | 8.6×10² | 4.6×10¹³ | not calculated | electrons, 6.8×10⁹ to 3.0×10¹⁴ |
| Mg-on-Al substitute | As-rich | 0.81 | Sn-on-Al antisite, 1.1×10¹⁸ | 1.03 | 5.9×10¹ | 6.7×10¹⁴ | not calculated | holes, 2.2×10¹ to 4.1×10³ |
| Mg-on-Al substitute | As-poor | 0.77 | Sn-on-Al antisite, 1.1×10¹⁸ | 1.01 | 1.5×10² | 2.7×10¹⁴ | not calculated | holes, 4.7×10¹ to 1.1×10⁴ |
| H interstitial | As-rich | 0.82 | Sn-on-Al antisite, 9.9×10¹⁷ | 0.78 | 1.0×10⁶ | 4.0×10¹⁰ | not calculated | holes, 6.7×10³ to 2.7×10⁶ |
| H interstitial | As-poor | 0.78 | Sn-on-Al antisite, 7.9×10¹⁷ | 0.76 | 2.0×10⁶ | 2.0×10¹⁰ | not calculated | holes, 2.0×10⁵ to 1.2×10⁷ |

### Limits

Each dopant was tried on one site, from one start for each charge, and all of hydrogen's charges started from its neutral structure. One that would rather sit elsewhere, or pair with a native defect, could compensate itself, and that wasn't tested. The error bars leave out the cell's size and the functional.

